# Simulated properties of SrCoCu3O4, polymorph S73

The nominal charges in SrCoCu3O4 are Sr +2, Co +3, Cu +1 and O -2. A structure search gave the polymorphs and their orderings their names. “The learned potential” is the interatomic potential of that search. PET-MAD and PET-OMat are open learned potentials, and are named wherever they're used. Our DFT code, like VASP, is a plane-wave DFT code. These logs supplement a report on the compound, whose other calculations supply the inputs that aren't derived here.

S73, an ordered state, as relaxed in r²SCAN+rVV10 with no U, in fractional coordinates:
P1; a 6.164, b 6.378, c 6.381, α 91.6, β 93.0, γ 93.0
Sr 0.624 0.740 0.021
Sr 0.124 0.392 0.367
Co 0.628 0.210 0.237
Co 0.128 0.609 0.838
Cu 0.323 0.194 0.832
Cu 0.382 0.902 0.531
Cu 0.881 0.903 0.530
Cu 0.607 0.565 0.517
Cu 0.823 0.205 0.822
Cu 0.107 0.889 0.193
O 0.079 0.316 0.737
O 0.375 0.106 0.338
O 0.579 0.110 0.943
O 0.242 0.653 0.106
O 0.875 0.711 0.735
O 0.882 0.049 0.285
O 0.742 0.478 0.282
O 0.383 0.657 0.678
Sr has 6 O at 2.45–2.92 Å; Co has 4 O at 1.82–1.96 Å; Cu has 2 O at 1.81–1.87 Å.
By those neighbours, the Sr polyhedra share corners with one another and form a three-dimensional network; no two Co share an anion; the Cu polyhedra share corners with one another and form isolated groups and chains. All the bonds between cations and anions together form a three-dimensional network.

A calculation below may use another cell or other axes, or relax the structure again.

## Magnetism of SrCoCu3O4, polymorph S73

These runs look for the magnetic ground state. They fix a Hubbard U, try several fillings of the open shells, and go on to compare spin orders where there are any to compare.

Starting structure, polymorph S73, as r²SCAN+rVV10 relaxed it
atoms  volume (Å³ an atom)
18     13.891

Our DFT code, linear response in r²SCAN+U, polymorph S73, in a first state, with U in = Co 4.0 eV, cell repeated 2×2×1
Crystal: 72 atoms, lattice volume = 1000.141 Å³
Co (atom 8 and its equivalents): n₀ = 7.1972, χ₀ = -0.3853 eV⁻¹, χ = -0.1084 eV⁻¹, U = 6.611 eV
Co (atom 9 and its equivalents): n₀ = 7.1946, χ₀ = -0.3853 eV⁻¹, χ = -0.1087 eV⁻¹, U = 6.588 eV

Our DFT code, linear response in r²SCAN+U, polymorph S73, in the lowest state of an earlier search, with U in = Co 6.6 eV, cell repeated 2×2×1
Crystal: 72 atoms, lattice volume = 1000.141 Å³
Co (atom 8 and its equivalents): n₀ = 7.2108, χ₀ = -0.0777 eV⁻¹, χ = -0.0530 eV⁻¹, U = 5.991 eV
Co (atom 9 and its equivalents): n₀ = 7.2107, χ₀ = -0.0776 eV⁻¹, χ = -0.0530 eV⁻¹, U = 5.991 eV

Our DFT code, linear response in r²SCAN+U, polymorph S73, in the lowest state of the search below, with U in = Co 5.99 eV, cell repeated 2×2×1
Crystal: 72 atoms, lattice volume = 1000.141 Å³
Co (atom 8 and its equivalents): n₀ = 7.2206, χ₀ = -0.0866 eV⁻¹, χ = -0.0566 eV⁻¹, U = 6.102 eV
Co (atom 9 and its equivalents): n₀ = 7.2205, χ₀ = -0.0864 eV⁻¹, χ = -0.0566 eV⁻¹, U = 6.101 eV



Occupation-matrix control in r²SCAN+U, polymorph S73, Co with 7 electrons: 12 of 12 starts converged (the shell has 10 high-spin fillings), and the lowest 10 are listed
start                            above lowest (eV an ion)  gap (eV)  moments (μB)
↑ z2 xz yz x2-y2 xy, ↓ xz x2-y2  0.0000                    0.00      Co +2.36,+2.36 Cu |m| 0.11 to 0.30
↑ z2 xz yz x2-y2 xy, ↓ z2 x2-y2  0.0001                    0.00      Co +2.36,+2.36 Cu |m| 0.11 to 0.30
↑ z2 xz x2-y2 xy, ↓ z2 x2-y2 xy  0.0001                    0.00      Co +2.36,+2.36 Cu |m| 0.11 to 0.30
↑ z2 xz yz x2-y2 xy, ↓ x2-y2 xy  0.1166                    0.00      O |m| 0.06 to 0.15 Co +2.44,+2.44 Cu |m| 0.15 to 0.33
↑ z2 xz yz x2-y2 xy, ↓ z2 yz     0.1166                    0.00      O |m| 0.06 to 0.15 Co +2.44,+2.44 Cu |m| 0.15 to 0.33
↑ z2 xz yz x2-y2 xy, ↓ z2 xz     0.1166                    0.00      O |m| 0.06 to 0.15 Co +2.44,+2.44 Cu |m| 0.15 to 0.33
↑ z2 xz yz x2-y2 xy, ↓ yz xy     0.1166                    0.00      O |m| 0.06 to 0.15 Co +2.44,+2.44 Cu |m| 0.15 to 0.33
↑ z2 xz yz x2-y2 xy, ↓ xz xy     0.1166                    0.00      O |m| 0.06 to 0.15 Co +2.44,+2.44 Cu |m| 0.15 to 0.33
↑ z2 xz yz x2-y2 xy, ↓ xz yz     0.1166                    0.00      O |m| 0.06 to 0.15 Co +2.44,+2.44 Cu |m| 0.15 to 0.33
↑ z2 xz yz x2-y2 xy, ↓ yz x2-y2  0.3455                    0.11      O |m| 0.09 to 0.17 Co +2.65,+2.65 Cu |m| 0.08 to 0.22

The routes to the ground state at that U, polymorph S73. Each is named for its start, which the run is free to leave. The fillings tried have the nominal charge's count of electrons, or one within an electron of it. Where none of them beat the state that the search began with, an element's lowest filling is that state's
route                          E (eV)         gap (eV)  moments (μB)
lowest of all                  -61706.97148   0.0       Co +2.36,+2.36 Cu -0.11,-0.18,-0.18,-0.30,-0.11,-0.30
each element's lowest filling  -61706.97148   0.0       Co +2.36,+2.36 Cu -0.11,-0.18,-0.18,-0.30,-0.11,-0.30
Our code's search              -61706.97148   0.0       Co +2.36,+2.36 Cu -0.11,-0.18,-0.18,-0.30,-0.11,-0.30
U-ramping                      not converged            none

Unlike fillings after relaxation of the cell and atoms in r²SCAN+U+D4, polymorph S73. The spin orders are calculated on filling 1
state      atoms  volume (Å³ an atom)  space group  E (eV)        gap (eV)  moments (μB)
filling 1  18     14.113               Cc           -61709.53014  0.061     O +0.02,-0.12,+0.02,-0.06,-0.12,-0.05,-0.06,-0.05 Co +2.51,+2.51 Cu -0.01,-0.09,-0.09,-0.48,-0.01,-0.48
filling 2  18     13.968               Cc           -61707.43283  0.099     O -0.02,-0.15,-0.02,-0.08,-0.15,-0.08,-0.08,-0.08 Co +0.87,+0.87 Cu -0.05,-0.10,-0.10,-0.48,-0.05,-0.48

The same in HSE06+D4, polymorph S73
state      E (eV)        gap (eV)  moments (μB)
filling 1  -61630.29661  1.281     Co +2.44,+2.44 Cu +0.01,-0.02,-0.02,-0.61,+0.01,-0.61
filling 2  -61628.18069  1.227     O +0.01,-0.15,+0.01,-0.07,-0.15,-0.04,-0.07,-0.04 Co +0.83,+0.83 Cu -0.01,-0.04,-0.04,-0.61,-0.01,-0.61

The primitive cell to which the supercells and wavevectors below refer, and its spins, polymorph S73
a =   6.1267  -0.3145  -0.3078  (Å; length 6.142)
b =  -0.2794   6.4538  -0.0355  (Å; length 6.460)
c =  -0.2815   0.0510   6.4530  (Å; length 6.459)
element  fractional position   moment (μB)
Co       0.6323 0.2013 0.2224  +2.51
Co       0.1323 0.5952 0.8287  +2.51

Collinear spin orders in r²SCAN+U, polymorph S73: the lowest 14 of 17, each against parallel spins in its own supercell (rows of the matrix on the primitive cell)
supercell    spins     above parallel (meV a primitive cell)  gap (eV)
100/011/004  uuuuuudd  1.311                                  0.06
100/011/002  uudd      2.345                                  0.17
100/011/003  uududd    16.711                                 0.13
100/011/003  uuuddd    17.550                                 0.19
100/010/002  uudd      24.268                                 0.11
100/010/002  uddu      25.104                                 0.20
100/011/003  uuduud    31.355                                 0.10
100/011/003  uuuddu    32.182                                 0.14
100/011/002  uddu      46.451                                 0.16
100/011/003  ududdu    47.748                                 0.15
101/010/002  uudd      48.916                                 0.17
101/010/003  uududd    49.040                                 0.17
100/010/001  ud        50.098                                 0.17
101/010/003  uuuddu    60.971                                 0.07

The order that is called the lowest from here on, polymorph S73
uu in 100/010/001

Heisenberg fit, E = −Σ J s·s′ over pairs of unit spins within 7.56 Å, polymorph S73: 17 orders, rms energy 47.190 meV, rms miss of an order that is left out 0.424 meV
pair   distance (Å)  pairs a cell  J (meV)  error (meV)
Co–Co  4.72–4.72     2             0.234    0.047
Co–Co  5.25–5.25     2             0.422    0.049
Co–Co  5.92–5.92     2             11.327   0.052
Co–Co  6.14–6.14     2             11.472   0.040
Co–Co  6.32–6.32     2             0.492    0.047
Co–Co  6.46–6.46     4             -0.067   0.025

Our DFT code, HSE06, polymorph S73, the lowest order, run in supercell 100/011/004
Crystal: 72 atoms, lattice volume = 1016.156 Å³
Magnetization: 16.0000 μB (440.0000 up, 424.0000 down)
Absolute magnetization: 30.5514 μB (∫|ρ↑−ρ↓|, with the PAW one-centre terms)
E sigma→0 (E₀):  -246505.543579 eV

Our DFT code, HSE06, polymorph S73, a rival (uuuuuudd in 100/011/004), run in supercell 100/011/004
Crystal: 72 atoms, lattice volume = 1016.156 Å³
Magnetization: 8.0000 μB (436.0000 up, 428.0000 down)
Absolute magnetization: 30.5088 μB (∫|ρ↑−ρ↓|, with the PAW one-centre terms)
E sigma→0 (E₀):  -246505.546855 eV

Classical Monte Carlo on the fitted couplings, without anisotropy, polymorph S73. The order parameter m is the root of the spins' share in their strongest wavevector, and the other columns are the largest cell's. χ is from the net moment's mean square with nothing subtracted, so in a cell with a net moment it grows with the cell
T (K)  m, 432 spins  m, 1024 spins  m, 3456 spins  C (k_B a spin)  χ (μB/T a spin)  net moment / saturation  wavevector
31.1   0.865         0.875          0.877          1.33            120              0.877                    0 0 0
41.3   0.822         0.835          0.823          1.12            79.9             0.823                    0 0 0
51.1   0.781         0.781          0.781          1.15            58.3             0.781                    0 0 0
67.8   0.679         0.680          0.693          1.17            34.5             0.692                    0 0 0
83.8   0.565         0.580          0.600          1.54            20.9             0.600                    0 0 0
111    0.349         0.294          0.208          1.40            1.13             0.150                    0 0.083 0.917
148    0.224         0.158          0.096          0.69            0.0828           0.046                    0 0.083 0.917
182    0.188         0.132          0.079          0.48            0.0335           0.033                    0 0.083 0.833
242    0.167         0.114          0.067          0.22            0.0144           0.025                    0 0.167 0.917

Peaks in that Monte Carlo, polymorph S73
spins  peak of m's variance (K)  maximum of smoothed C (K)  its height (k_B a spin)
432    86.17                     104                        1.64
1024   98.35                     104                        1.83
3456   101.26                    104                        1.76
peak of m's variance for 8 sets of couplings drawn from the fit's errors, each cooled through half as many temperatures, 432 spins (K): 88.86, 89.27, 91.1, 89.65, 90.53, 94.92, 89.75, 91.17
their standard deviation (K): 1.91
m at the lowest temperature (2 K), from the smallest cell to the largest: 0.992, 0.992, 0.993
the largest cell's strongest wavevector at the 53 temperatures below the peak: 0 0 0 at 53
its highest m there: 0.993

The lowest order after its own relaxation in r²SCAN+U+D4, polymorph S73
state         atoms  volume (Å³ an atom)  space group  E (eV)        gap (eV)  moments (μB)
lowest order  18     14.113               Cc           -61709.53014  0.061     O +0.02,-0.12,+0.02,-0.06,-0.12,-0.05,-0.06,-0.05 Co +2.51,+2.51 Cu -0.01,-0.09,-0.09,-0.48,-0.01,-0.48



Our DFT code, the lowest of the runs with spin–orbit coupling, polymorph S73. Fully relativistic potentials give this energy a zero of its own.
r²SCAN+U gives a shell that isn't half full too little orbital moment, in an f shell by several times, so its orbital and total moments here are unreliable
Magnetization: |M| = 4.0064 μB,  M = (+3.8891, +0.6839, +0.6772) μB
E sigma→0 (E₀):  -61686.024131 eV
--- Hubbard shell moments (per corrected site; Tr N in electrons; μ in μ_B) ---
  shell 0 (Co): Tr N=7.1982  μ_S=(+2.6499, +0.4692, +0.4649)  μ_L=(+0.0925, +0.0222, +0.0138)  μ=(+2.7423, +0.4914, +0.4787)
  shell 1 (Co): Tr N=7.1982  μ_S=(+2.6498, +0.4695, +0.4646)  μ_L=(+0.0925, +0.0140, +0.0221)  μ=(+2.7423, +0.4836, +0.4866)

On the structure relaxed in HSE06+D4, polymorph S73 (18 atoms, Cc, 14.031 Å³ an atom). The gaps are between the points of a coarse k-mesh, and so are upper limits
method and order          E (eV)        gap (eV)  net moment (μB)  moments (μB)
HSE06+D4, lowest order    -61630.36343  1.442     4.0              Co +2.42,+2.42 Cu +0.01,-0.01,-0.01,-0.62,+0.01,-0.62
HSE06+D4, parallel spins  -61630.36343  1.442     4.0              Co +2.42,+2.42 Cu +0.01,-0.01,-0.01,-0.62,+0.01,-0.62
before its relaxations r²SCAN+U gave this order next to no gap, so these gaps come from the relaxations, from the exact exchange or from the coarse mesh

The lowest order's own cell after that relaxation, and its moments over 0.3 μB, polymorph S73
a =   6.1412  -0.3149  -0.3085  (Å; length 6.157)
b =  -0.2815   6.4274  -0.0269  (Å; length 6.434)
c =  -0.2838   0.0592   6.4270  (Å; length 6.434)
element  fractional position   moment (μB)
Co       0.6326 0.1994 0.2245  +2.42
Co       0.1326 0.5972 0.8268  +2.42
Cu       0.6444 0.5675 0.5469  -0.62
Cu       0.1444 0.9195 0.1949  -0.62

### Limits

An order is the lowest only among the collinear ones that were tried, and on the one state of the open shells that they started from. Any temperature is for classical spins with fitted couplings. For an open f shell that isn't half filled, those leave out the shell's large anisotropy, and the temperature is no prediction.

## Charges and bonding of SrCoCu3O4 in polymorph S73

It is one ordered structure, in space group Cc.

Bader's analysis divides space at the surfaces across which the electron density has no gradient, so that each nucleus has a basin. The basins were found in the density of all electrons, rebuilt from the projector-augmented waves, with the weights of Yu and Trinkle in critic2. The smooth valence density was then added up in them, since a grid can't resolve the cusps at the nuclei.

The cell has 18 atoms, and these vectors in Å, which fix the axes x, y and z and all fractional coordinates: a₁ = (6.1586, -0.1822, -0.1789); a₂ = (-0.1515, 6.3749, -0.1363); a₃ = (-0.1550, -0.0510, 6.3789). The density is that of r²SCAN+rVV10 in VASP at 600 eV, on a 4×4×4 mesh of k-points, and is tabulated on a grid of 108×108×108 points. A Hubbard U − J of 4 eV on the d shell of Co is added, as calculated in VASP for this composition, chosen within the range tried to match half of HSE06's gap, and the structure is kept as it was relaxed, without a U and with the relaxation's own spins. The spins are in the lowest collinear order that was found for a cell of 18 atoms, with all parallel.

```
       N       E                     dE             d eps       ncg     rms          rms(c)
DAV:   1     0.290511099220E+04    0.29051E+04   -0.91922E+04 24083   0.308E+03
DAV:   2     0.302830587493E+03   -0.26023E+04   -0.24914E+04 24142   0.101E+03
DAV:   3    -0.213878310783E+03   -0.51671E+03   -0.48526E+03 30055   0.510E+02
DAV:   4    -0.280170667534E+03   -0.66292E+02   -0.63631E+02 30223   0.198E+02
DAV:   5    -0.287140888727E+03   -0.69702E+01   -0.67250E+01 29440   0.595E+01
DAV:   6    -0.288293970255E+03   -0.11531E+01   -0.11249E+01 30120   0.260E+01    0.490E+01
DAV:   7    -0.193521157520E+03    0.94773E+02   -0.13266E+02 27464   0.333E+02    0.314E+01
DAV:   8    -0.193951655400E+03   -0.43050E+00   -0.28337E+01 27880   0.530E+01    0.211E+01
DAV:   9    -0.194359669326E+03   -0.40801E+00   -0.54713E+00 28631   0.626E+01    0.159E+01
DAV:  10    -0.194544793589E+03   -0.18512E+00   -0.32407E+00 28016   0.269E+01    0.856E+00
DAV:  11    -0.194803092207E+03   -0.25830E+00   -0.10200E+00 30056   0.318E+01    0.377E+00
DAV:  12    -0.194809804944E+03   -0.67127E-02   -0.20966E-01 29080   0.108E+01    0.268E+00
DAV:  13    -0.194830022756E+03   -0.20218E-01   -0.12456E-01 29024   0.827E+00    0.188E+00
DAV:  14    -0.194843152758E+03   -0.13130E-01   -0.20723E-02 29272   0.304E+00    0.966E-01
DAV:  15    -0.194849804962E+03   -0.66522E-02   -0.82872E-03 28760   0.257E+00    0.313E-01
DAV:  16    -0.194851484495E+03   -0.16795E-02   -0.33042E-03 29672   0.153E+00    0.211E-01
DAV:  17    -0.194852277766E+03   -0.79327E-03   -0.11731E-03 30192   0.805E-01    0.163E-01
DAV:  18    -0.194852788052E+03   -0.51029E-03   -0.51318E-04 28728   0.505E-01    0.118E-01
DAV:  19    -0.194853612761E+03   -0.82471E-03   -0.37823E-04 27784   0.934E-01    0.802E-02
DAV:  20    -0.194853875717E+03   -0.26296E-03   -0.24100E-04 22768   0.473E-01    0.467E-02
DAV:  21    -0.194853989259E+03   -0.11354E-03   -0.99776E-05 18520   0.284E-01    0.404E-02
DAV:  22    -0.194854058955E+03   -0.69697E-04   -0.61969E-05 15824   0.261E-01    0.315E-02
DAV:  23    -0.194854115210E+03   -0.56255E-04   -0.86959E-05 18784   0.279E-01    0.209E-02
DAV:  24    -0.194854138551E+03   -0.23341E-04   -0.55193E-05 14896   0.131E-01    0.169E-02
DAV:  25    -0.194854159168E+03   -0.20617E-04   -0.67565E-06 10656   0.153E-01    0.151E-02
DAV:  26    -0.194854175733E+03   -0.16565E-04   -0.14028E-05 10880   0.129E-01    0.139E-02
DAV:  27    -0.194854211849E+03   -0.36116E-04   -0.65805E-05 14400   0.320E-01    0.119E-02
DAV:  28    -0.194854232397E+03   -0.20548E-04   -0.52777E-05 15344   0.205E-01    0.996E-03
DAV:  29    -0.194854247550E+03   -0.15153E-04   -0.48554E-05 13144   0.194E-01    0.837E-03
DAV:  30    -0.194854258418E+03   -0.10868E-04   -0.48478E-05 13496   0.145E-01    0.694E-03
DAV:  31    -0.194854265528E+03   -0.71099E-05   -0.27272E-05 12104   0.200E-01    0.592E-03
DAV:  32    -0.194854271025E+03   -0.54968E-05   -0.47219E-05 14664   0.193E-01    0.488E-03
DAV:  33    -0.194854277051E+03   -0.60263E-05   -0.44357E-05 14000   0.592E-02    0.325E-03
DAV:  34    -0.194854278263E+03   -0.12124E-05   -0.30854E-06  9624   0.874E-02
   1 F= -.19485428E+03 E0= -.19485428E+03  d E =-.552157E-17  mag=     8.0000
```

This is critic2's table, with the atoms in order of atomic number. Volumes are in bohr³, each of 0.14818 Å³. The last column has the valence electrons in each basin, and the columns cp, ncp and mult, which label the sites, aren't used. Nor are Pop and Lap, the sums of the whole density and its Laplacian, which the cusps spoil.

```
* Integrated atomic properties
# Integrable properties 1 to 4
# Id   cp   ncp   Name  Z   mult     Volume            Pop             Lap          electrons
  1    1    1      O    8   --   8.35866242E+01  9.19032356E+00 -3.88884547E-01  7.20329052E+00
  2    2    2      O    8   --   9.01975751E+01  9.18133830E+00  3.61533952E-01  7.21350168E+00
  3    3    3      O    8   --   8.35870739E+01  9.21081019E+00  1.14049428E-01  7.20310943E+00
  4    4    4      O    8   --   9.62293110E+01  9.23415492E+00 -2.72374779E-02  7.25603340E+00
  5    5    5      O    8   --   9.02900008E+01  9.19172104E+00  6.87124085E-02  7.21281214E+00
  6    6    6      O    8   --   8.50048818E+01  9.23266345E+00 -4.83227758E-02  7.23107103E+00
  7    7    7      O    8   --   9.62852608E+01  9.23638050E+00 -2.13474319E-03  7.25551361E+00
  8    8    8      O    8   --   8.50529649E+01  9.24144155E+00 -6.54856429E-02  7.23056302E+00
  9    9    9      Co   27  --   6.61627964E+01  2.45118633E+01  1.22649967E-01  1.54409922E+01
  10   10   10     Co   27  --   6.61754178E+01  2.46887390E+01  5.92262815E-01  1.54404923E+01
  11   11   11     Cu   29  --   1.13949429E+02  3.52434763E+01 -5.67285404E-01  1.04352666E+01
  12   12   12     Cu   29  --   9.71431530E+01  2.74567149E+01  3.45074899E-02  1.04408735E+01
  13   13   13     Cu   29  --   9.71496110E+01  2.76422453E+01  1.95393804E-02  1.04408390E+01
  14   14   14     Cu   29  --   9.69772037E+01  2.82534389E+01 -3.44723691E-02  1.03894352E+01
  15   15   15     Cu   29  --   1.13967592E+02  2.92174882E+01 -3.95516357E-02  1.04350297E+01
  16   16   16     Cu   29  --   9.69698222E+01  2.82478111E+01  5.84514379E-02  1.03883829E+01
  17   17   17     Sr   38  --   1.14225866E+02  3.54783875E+01 -1.26013798E-01  8.39123646E+00
  18   18   18     Sr   38  --   1.14368085E+02  3.48712129E+01 -7.23184855E-02  8.39156043E+00
------------------------------------------------------------------------------------------------
  Sum                            1.68732267E+03  3.69330211E+02 -6.11018180E-12  1.68000003E+02
```

critic2 took 5.6 s, reading the grids included, with 16 threads (AMD EPYC).

The basins hold 168.000 of the cell's 168 valence electrons, and fill 250.04 of its 250.04 Å³. An atom's charge is the valence count that the calculation gives it, less the electrons N in its basin. Its radius is that of a sphere of the basin's volume.

The moments are sums of VASP's spin density in soft-edged spheres round the atoms, as large as can be without overlapping (radii O 0.82 Å, Co 0.82 Å, Cu 0.82 Å). They miss the spin between the spheres, so they can lie below VASP's projected moments.

| Site | Atoms | Fractional position | Valence | N | Charge (e) | Volume (Å³) | Radius (Å) | Moment in a sphere (μB) |
| --- | --- | --- | --- | --- | --- | --- | --- | --- |
| Sr1 | 1 | 0.624 0.740 0.021 | 10 | 8.391 | +1.609 | 16.93 | 1.59 | 0.00 |
| Sr2 | 1 | 0.124 0.392 0.367 | 10 | 8.392 | +1.608 | 16.95 | 1.59 | 0.00 |
| Co1 | 1 | 0.628 0.210 0.237 | 17 | 15.441 | +1.559 | 9.80 | 1.33 | +2.84 |
| Co2 | 1 | 0.128 0.609 0.838 | 17 | 15.441 | +1.559 | 9.81 | 1.33 | +2.84 |
| Cu1 | 1 | 0.323 0.194 0.832 | 11 | 10.435 | +0.565 | 16.89 | 1.59 | +0.04 |
| Cu2 | 1 | 0.382 0.902 0.531 | 11 | 10.441 | +0.559 | 14.40 | 1.51 | +0.08 |
| Cu3 | 1 | 0.881 0.903 0.530 | 11 | 10.441 | +0.559 | 14.40 | 1.51 | +0.08 |
| Cu4 | 1 | 0.607 0.565 0.517 | 11 | 10.389 | +0.611 | 14.37 | 1.51 | +0.11 |
| Cu5 | 1 | 0.823 0.205 0.822 | 11 | 10.435 | +0.565 | 16.89 | 1.59 | +0.04 |
| Cu6 | 1 | 0.107 0.889 0.193 | 11 | 10.388 | +0.612 | 14.37 | 1.51 | +0.11 |
| O1 | 1 | 0.079 0.316 0.737 | 6 | 7.203 | -1.203 | 12.39 | 1.44 | +0.10 |
| O2 | 1 | 0.375 0.106 0.338 | 6 | 7.213 | -1.213 | 13.37 | 1.47 | +0.21 |
| O3 | 1 | 0.579 0.110 0.943 | 6 | 7.203 | -1.203 | 12.39 | 1.44 | +0.10 |
| O4 | 1 | 0.242 0.653 0.106 | 6 | 7.256 | -1.256 | 14.26 | 1.50 | +0.20 |
| O5 | 1 | 0.875 0.711 0.735 | 6 | 7.213 | -1.213 | 13.38 | 1.47 | +0.21 |
| O6 | 1 | 0.882 0.049 0.285 | 6 | 7.231 | -1.231 | 12.60 | 1.44 | +0.11 |
| O7 | 1 | 0.742 0.478 0.282 | 6 | 7.255 | -1.255 | 14.27 | 1.50 | +0.20 |
| O8 | 1 | 0.383 0.657 0.678 | 6 | 7.231 | -1.231 | 12.60 | 1.44 | +0.11 |

For an error bar the charges were found again in r²SCAN+U with lighter settings: 500 eV, a 2×2×2 mesh, a grid of 90×90×90 points and no rVV10.

```
* Integrated atomic properties
# Integrable properties 1 to 4
# Id   cp   ncp   Name  Z   mult     Volume            Pop             Lap          electrons
  1    1    1      O    8   --   8.35598693E+01  9.18490368E+00  7.67512378E-01  7.20042710E+00
  2    2    2      O    8   --   9.02272355E+01  9.16195013E+00 -8.94764148E-02  7.21149049E+00
  3    3    3      O    8   --   8.35737392E+01  9.35048844E+00  1.63898053E-01  7.20026586E+00
  4    4    4      O    8   --   9.62445848E+01  9.22359571E+00 -5.71739965E-02  7.25336990E+00
  5    5    5      O    8   --   9.03217787E+01  9.27849006E+00 -1.14802685E-01  7.21087106E+00
  6    6    6      O    8   --   8.49954242E+01  9.17746109E+00 -2.38903037E-03  7.22918759E+00
  7    7    7      O    8   --   9.63184268E+01  9.26369883E+00 -4.22451997E-01  7.25283733E+00
  8    8    8      O    8   --   8.50269140E+01  9.23861925E+00  2.01353376E-02  7.22856820E+00
  9    9    9      Co   27  --   6.62272530E+01  2.43968213E+01  4.51757204E-02  1.54481122E+01
  10   10   10     Co   27  --   6.62296103E+01  2.41651105E+01 -5.94182026E-02  1.54475581E+01
  11   11   11     Cu   29  --   1.14002304E+02  2.77568669E+01 -2.18462251E-02  1.04376830E+01
  12   12   12     Cu   29  --   9.71806099E+01  2.79421481E+01 -4.68672034E-02  1.04427858E+01
  13   13   13     Cu   29  --   9.71601144E+01  2.75218506E+01  7.24805500E-02  1.04425076E+01
  14   14   14     Cu   29  --   9.68621886E+01  2.71410136E+01 -2.76262559E-02  1.03887802E+01
  15   15   15     Cu   29  --   1.14006377E+02  2.78911229E+01  9.77192027E-02  1.04373718E+01
  16   16   16     Cu   29  --   9.68499548E+01  2.72065216E+01  1.93960904E-01  1.03877121E+01
  17   17   17     Sr   38  --   1.14175204E+02  3.51947272E+01 -3.54034411E-02  8.39004185E+00
  18   18   18     Sr   38  --   1.14361079E+02  3.75040310E+01 -4.83426693E-01  8.39043405E+00
------------------------------------------------------------------------------------------------
  Sum                            1.68732267E+03  3.60599421E+02 -2.00506278E-12  1.68000004E+02
```

critic2 took 1.6 s, reading the grids included, with 16 threads (AMD EPYC).

Then they were found with those settings in the hybrid HSE06, with no U.

```
       N       E                     dE             d eps       ncg     rms          rms(c)
DAV:   1    -0.132220633771E+03   -0.13222E+03   -0.22048E+00  5720   0.508E+01    0.364E+00
DAV:   2    -0.132230640717E+03   -0.10007E-01   -0.19925E+00  5628   0.324E+01    0.474E+00
DAV:   3    -0.132271136031E+03   -0.40495E-01   -0.28918E-01  6022   0.773E+00    0.570E+00
DAV:   4    -0.132270293819E+03    0.84221E-03   -0.10443E-01  5246   0.851E+00    0.479E+00
DAV:   5    -0.132270481505E+03   -0.18769E-03   -0.33580E-02  4318   0.358E+00    0.459E+00
DAV:   6    -0.132270384146E+03    0.97359E-04   -0.11935E-02  4460   0.207E+00    0.401E+00
DAV:   7    -0.132269382034E+03    0.10021E-02   -0.15633E-03  2524   0.144E+00    0.307E+00
DAV:   8    -0.132268960270E+03    0.42176E-03   -0.15908E-03  2414   0.804E-01    0.244E+00
DAV:   9    -0.132268750817E+03    0.20945E-03   -0.14313E-03  2458   0.566E-01    0.194E+00
DAV:  10    -0.132268663438E+03    0.87379E-04   -0.95024E-04  2174   0.568E-01    0.153E+00
DAV:  11    -0.132268632017E+03    0.31422E-04   -0.58781E-04  1948   0.467E-01    0.119E+00
DAV:  12    -0.132268623231E+03    0.87855E-05   -0.38835E-04  1840   0.503E-01    0.931E-01
DAV:  13    -0.132268645926E+03   -0.22695E-04   -0.46859E-04  1882   0.373E-01    0.755E-01
DAV:  14    -0.132268667897E+03   -0.21971E-04   -0.32081E-04  1794   0.496E-01
   1 F= -.13226867E+03 E0= -.13226867E+03  d E =-.451714E-61  mag=     8.0000
```

```
* Integrated atomic properties
# Integrable properties 1 to 4
# Id   cp   ncp   Name  Z   mult     Volume            Pop             Lap          electrons
  1    1    1      O    8   --   8.42471422E+01  9.18861338E+00  7.78446367E-01  7.20395130E+00
  2    2    2      O    8   --   9.08754726E+01  9.16007485E+00 -1.46076625E-01  7.20958195E+00
  3    3    3      O    8   --   8.42558376E+01  9.35397680E+00  1.82315403E-01  7.20365719E+00
  4    4    4      O    8   --   9.65907667E+01  9.21886236E+00 -1.24852088E-02  7.24866313E+00
  5    5    5      O    8   --   9.09720490E+01  9.27647384E+00 -9.85222328E-02  7.20888935E+00
  6    6    6      O    8   --   8.56062428E+01  9.17919743E+00 -4.70932866E-03  7.23082607E+00
  7    7    7      O    8   --   9.66669021E+01  9.25899861E+00 -3.83148478E-01  7.24818268E+00
  8    8    8      O    8   --   8.56417180E+01  9.24035107E+00  2.62436696E-02  7.23023596E+00
  9    9    9      Co   27  --   6.69467153E+01  2.44044692E+01  2.14575542E-02  1.54552674E+01
  10   10   10     Co   27  --   6.69546161E+01  2.41731047E+01 -7.98497258E-02  1.54549572E+01
  11   11   11     Cu   29  --   1.12673264E+02  2.77531808E+01  5.73642264E-02  1.04342724E+01
  12   12   12     Cu   29  --   9.63961141E+01  2.79419604E+01 -5.00869695E-02  1.04426676E+01
  13   13   13     Cu   29  --   9.63765798E+01  2.75216755E+01  8.45020015E-02  1.04423845E+01
  14   14   14     Cu   29  --   9.59420347E+01  2.71522503E+01 -1.06827904E-01  1.03999944E+01
  15   15   15     Cu   29  --   1.12675349E+02  2.78874509E+01  6.94843298E-02  1.04339813E+01
  16   16   16     Cu   29  --   9.59375412E+01  2.72181541E+01  4.59110683E-02  1.03993514E+01
  17   17   17     Sr   38  --   1.14188959E+02  3.51805075E+01 -1.05793477E-02  8.37641150E+00
  18   18   18     Sr   38  --   1.14375364E+02  3.74897296E+01 -3.73438799E-01  8.37672891E+00
------------------------------------------------------------------------------------------------
  Sum                            1.68732267E+03  3.60599031E+02 -1.45256029E-12  1.68000004E+02
```

The error bar is the root of the sum of the squares of the two changes in each element's mean. It covers the settings and the choice between these two functionals, and not the choice of how to divide space.

| Element | First run (e) | Lighter settings (e) | HSE06 (e) | ± |
| --- | --- | --- | --- | --- |
| Sr | +1.609 | +1.610 | +1.623 | 0.014 |
| Co | +1.559 | +1.552 | +1.545 | 0.010 |
| Cu | +0.578 | +0.577 | +0.575 | 0.003 |
| O | -1.226 | -1.223 | -1.223 | 0.002 |

Hirshfeld's rule divides space otherwise. It shares the density at each point among the atoms in proportion to their free, neutral densities, and usually gives smaller charges. Here it was applied to the smooth valence density of the first run.

```
* Integrated atomic properties
# Integrable properties 1 to 4
# Id   cp   ncp   Name  Z   mult     Volume            Pop             Lap          electrons
  1    1    1      O    8   --   5.26748306E+01  8.33027191E+00 -1.82653973E+00  6.33978863E+00
  2    2    2      O    8   --   5.50288397E+01  8.31550520E+00 -1.95958305E+00  6.34738118E+00
  3    3    3      O    8   --   5.26658190E+01  8.35065482E+00 -1.82445570E+00  6.33951272E+00
  4    4    4      O    8   --   5.68297137E+01  8.34126695E+00 -2.07835608E+00  6.36364028E+00
  5    5    5      O    8   --   5.50849306E+01  8.32675971E+00 -1.95794761E+00  6.34758276E+00
  6    6    6      O    8   --   5.28118236E+01  8.33913354E+00 -1.99253284E+00  6.33527646E+00
  7    7    7      O    8   --   5.68531212E+01  8.34356409E+00 -2.07812817E+00  6.36320285E+00
  8    8    8      O    8   --   5.28304440E+01  8.34841119E+00 -1.99163540E+00  6.33526779E+00
  9    9    9      Co   27  --   1.12539367E+02  2.56957941E+01  2.37128068E+00  1.66050927E+01
  10   10   10     Co   27  --   1.12586876E+02  2.58731428E+01  2.37243742E+00  1.66050709E+01
  11   11   11     Cu   29  --   1.15661265E+02  3.55491529E+01  2.71672985E-01  1.07514926E+01
  12   12   12     Cu   29  --   1.04271450E+02  2.77792167E+01  4.01022334E-01  1.07729484E+01
  13   13   13     Cu   29  --   1.04273843E+02  2.79647471E+01  3.94866442E-01  1.07729094E+01
  14   14   14     Cu   29  --   1.04147449E+02  2.85952982E+01  3.77411374E-01  1.07440865E+01
  15   15   15     Cu   29  --   1.15682330E+02  2.95234035E+01  3.43077399E-01  1.07514729E+01
  16   16   16     Cu   29  --   1.04143429E+02  2.85903831E+01  3.76804946E-01  1.07437967E+01
  17   17   17     Sr   38  --   1.89512112E+02  3.68357171E+01  4.40182518E+00  9.74096454E+00
  18   18   18     Sr   38  --   1.89725024E+02  3.62277877E+01  4.39877984E+00  9.74051581E+00
------------------------------------------------------------------------------------------------
  Sum                            1.68732267E+03  3.69330211E+02 -6.22805807E-10  1.68000003E+02
```

critic2 took 12.6 s, reading the grids included, with 16 threads (AMD EPYC).

| Element | Valence | Mean N | Hirshfeld charge (e) | Bader charge (e) |
| --- | --- | --- | --- | --- |
| Sr | 10 | 9.741 | +0.259 | +1.609 |
| Co | 17 | 16.605 | +0.395 | +1.559 |
| Cu | 11 | 10.756 | +0.244 | +0.578 |
| O | 6 | 6.346 | -0.346 | -1.226 |

The nominal charges are oxidation states that were assumed with the composition, and not calculated, so they need not be this structure's. Against them the mean Bader charges are Sr +1.61 for +2 (80%), Co +1.56 for +3 (52%), Cu +0.58 for +1 (58%) and O -1.23 for -2 (61%).

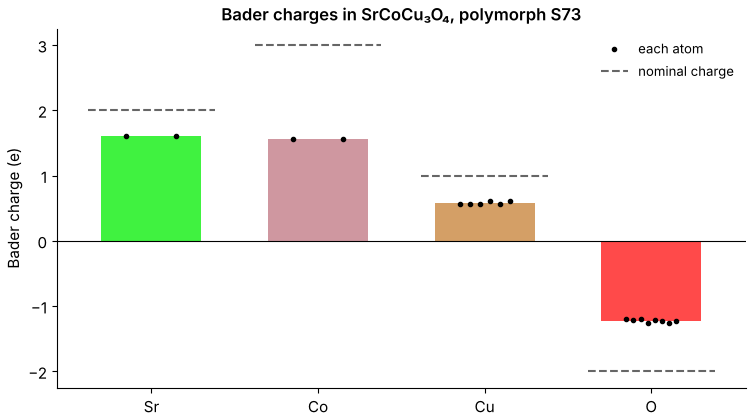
The Bader charge of each atom (dots) and each element's mean (bars), with the assumed nominal charges (dashed).

Neighbours are pairs with no third atom in the sphere that they span, and within 1.2 times either atom's nearest distance, with each distance scaled by the two covalent radii. A contact with under a fifth of the density of the densest one between the same elements is left out, as is one whose line dips twice. Along each pair's straight line the density of all electrons was interpolated, and its least value found. That lies close to the bond critical point of an unbent bond. It is low where closed shells touch, and higher where electrons are shared. Its place divides the distance into two radii.

| Pair | Distance (Å) | In the cell | Least density (e/Å³) | First radius (Å) | Second radius (Å) |
| --- | --- | --- | --- | --- | --- |
| Cu1–O3 | 1.809 | 1 | 0.873 | 0.89 | 0.92 |
| Cu5–O1 | 1.809 | 1 | 0.872 | 0.89 | 0.92 |
| Cu1–O1 | 1.815 | 1 | 0.861 | 0.89 | 0.93 |
| Cu5–O3 | 1.815 | 1 | 0.860 | 0.89 | 0.93 |
| Cu2–O2 | 1.817 | 1 | 0.853 | 0.89 | 0.93 |
| Cu3–O5 | 1.818 | 1 | 0.853 | 0.89 | 0.93 |
| Cu2–O8 | 1.843 | 1 | 0.812 | 0.90 | 0.94 |
| Cu3–O6 | 1.843 | 1 | 0.810 | 0.90 | 0.94 |
| Cu4–O7 | 1.844 | 1 | 0.806 | 0.90 | 0.94 |
| Cu6–O4 | 1.844 | 1 | 0.806 | 0.90 | 0.94 |
| Cu6–O6 | 1.872 | 1 | 0.742 | 0.92 | 0.95 |
| Cu4–O8 | 1.873 | 1 | 0.741 | 0.92 | 0.96 |
| Co2–O5 | 1.815 | 1 | 0.928 | 0.91 | 0.91 |
| Co1–O2 | 1.816 | 1 | 0.927 | 0.91 | 0.91 |
| Co1–O7 | 1.823 | 1 | 0.920 | 0.91 | 0.91 |
| Co2–O4 | 1.823 | 1 | 0.919 | 0.91 | 0.91 |
| Co1–O6 | 1.935 | 1 | 0.652 | 0.95 | 0.99 |
| Co2–O8 | 1.935 | 1 | 0.652 | 0.95 | 0.99 |
| Co1–O3 | 1.963 | 1 | 0.630 | 0.96 | 1.00 |
| Co2–O1 | 1.963 | 1 | 0.629 | 0.96 | 1.00 |
| Sr2–O1 | 2.450 | 1 | 0.276 | 1.27 | 1.18 |
| Sr1–O3 | 2.451 | 1 | 0.275 | 1.27 | 1.18 |
| Sr1–O5 | 2.464 | 1 | 0.264 | 1.28 | 1.18 |
| Sr2–O2 | 2.465 | 1 | 0.264 | 1.28 | 1.18 |
| Sr1–O4 | 2.480 | 1 | 0.258 | 1.29 | 1.19 |
| Sr2–O7 | 2.481 | 1 | 0.258 | 1.29 | 1.19 |
| Sr2–O4 | 2.496 | 1 | 0.245 | 1.30 | 1.20 |
| Sr1–O7 | 2.499 | 1 | 0.244 | 1.30 | 1.20 |
| Sr1–O8 | 2.602 | 1 | 0.197 | 1.35 | 1.25 |
| Sr2–O6 | 2.605 | 1 | 0.196 | 1.35 | 1.25 |
| Sr1–O6 | 2.909 | 1 | 0.106 | 1.48 | 1.43 |
| Sr2–O8 | 2.924 | 1 | 0.103 | 1.49 | 1.43 |
| Cu2–Cu4 | 2.622 | 1 | 0.241 | 1.31 | 1.31 |
| Cu3–Cu6 | 2.623 | 1 | 0.241 | 1.31 | 1.31 |
| Cu3–Cu4 | 2.663 | 1 | 0.197 | 1.33 | 1.33 |
| Cu2–Cu6 | 2.665 | 1 | 0.196 | 1.33 | 1.33 |
| Cu1–Cu2 | 2.692 | 1 | 0.190 | 1.35 | 1.35 |
| Cu3–Cu5 | 2.693 | 1 | 0.190 | 1.35 | 1.35 |
| Sr1–Cu6 | 3.206 | 1 | 0.083 | 1.57 | 1.64 |
| Sr2–Cu4 | 3.208 | 1 | 0.083 | 1.57 | 1.64 |

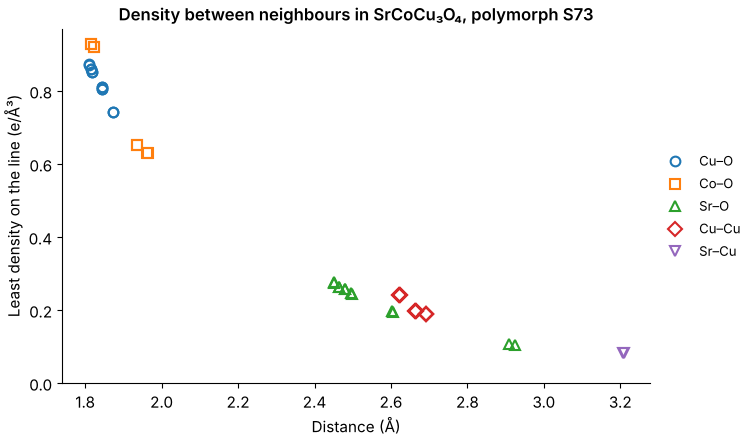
The least electron density on the straight line between each pair of neighbours, against their distance.

This is the density in e/Å³ along the densest contact of each pair of elements, against the share of the way from the first atom to the second.

| Share | Cu–O, 1.81 Å | Co–O, 1.82 Å | Sr–O, 2.45 Å | Cu–Cu, 2.62 Å | Sr–Cu, 3.21 Å |
| --- | --- | --- | --- | --- | --- |
| 0.15 | 42 | 32.8 | 18.6 | 19.9 | 5.68 |
| 0.20 | 23.7 | 20.9 | 5.32 | 6.64 | 2.78 |
| 0.25 | 11.2 | 11 | 3.04 | 2.31 | 1.48 |
| 0.30 | 5.05 | 5.39 | 1.91 | 0.958 | 0.703 |
| 0.35 | 2.4 | 2.69 | 1.12 | 0.499 | 0.32 |
| 0.40 | 1.33 | 1.5 | 0.639 | 0.324 | 0.156 |
| 0.45 | 0.944 | 1.04 | 0.385 | 0.259 | 0.0953 |
| 0.50 | 0.876 | 0.928 | 0.285 | 0.241 | 0.0833 |
| 0.55 | 1.01 | 1.04 | 0.293 | 0.256 | 0.0995 |
| 0.60 | 1.32 | 1.34 | 0.397 | 0.319 | 0.142 |
| 0.65 | 1.84 | 1.85 | 0.625 | 0.493 | 0.225 |
| 0.70 | 2.63 | 2.63 | 1.07 | 0.957 | 0.416 |
| 0.75 | 3.77 | 3.76 | 1.88 | 2.32 | 0.921 |
| 0.80 | 5.25 | 5.23 | 3.28 | 6.65 | 2.63 |
| 0.85 | 7.19 | 7.13 | 5.42 | 19.9 | 9.49 |

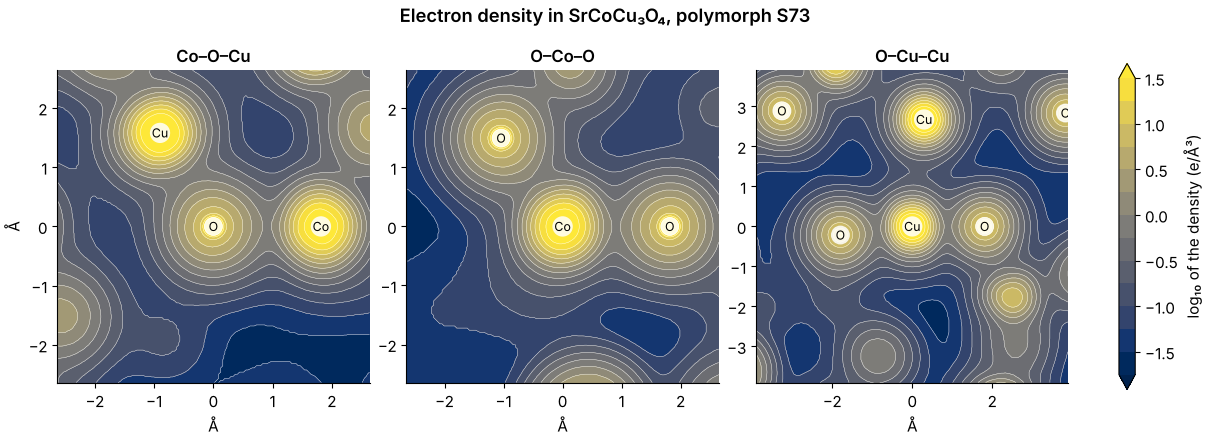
The density of all electrons in planes through Co–O–Cu, O–Co–O and O–Cu–Cu, with contours a quarter of a decade apart. Atoms within 0.35 Å of a plane are labelled.

The electron localisation function, ELF, is near 1 where electrons pair, 0.5 in a uniform gas, and near 0 between closed shells. It was found from the smooth valence orbitals, as the mean of the two spins', on a grid of 40×40×40 points, so it is only qualitative near a nucleus, and means nothing inside the cores. These are its values along the same lines.

| Share | Cu–O | Co–O | Sr–O | Cu–Cu | Sr–Cu |
| --- | --- | --- | --- | --- | --- |
| 0.25 | 0.02 | 0.59 | 0.88 | 0.20 | 0.88 |
| 0.30 | 0.05 | 0.48 | 0.87 | 0.20 | 0.81 |
| 0.35 | 0.09 | 0.33 | 0.81 | 0.15 | 0.53 |
| 0.40 | 0.12 | 0.21 | 0.56 | 0.13 | 0.17 |
| 0.45 | 0.16 | 0.17 | 0.24 | 0.14 | 0.05 |
| 0.50 | 0.29 | 0.25 | 0.09 | 0.14 | 0.06 |
| 0.55 | 0.54 | 0.46 | 0.13 | 0.13 | 0.13 |
| 0.60 | 0.76 | 0.69 | 0.40 | 0.12 | 0.22 |
| 0.65 | 0.85 | 0.81 | 0.70 | 0.14 | 0.24 |
| 0.70 | 0.84 | 0.83 | 0.84 | 0.19 | 0.24 |
| 0.75 | 0.81 | 0.80 | 0.87 | 0.19 | 0.26 |

| Pair | Mean ELF where the density is least |
| --- | --- |
| Cu–O | 0.24 |
| Co–O | 0.22 |
| Sr–O | 0.08 |
| Cu–Cu | 0.15 |
| Sr–Cu | 0.05 |

Its maxima above 0.6 that lie over 0.45 Å from every nucleus mark bonding pairs, lone pairs, or the closed outer shell of an anion or a cation. One this close to a heavy atom can lie inside its core. In a void with almost no density the function is unreliable. Those over 0.5 Å beyond the nearest atom's covalent radius aren't listed. This is the highest beside each site.

| Nearest site | ELF | Fractional position | Distance (Å) | Next nearest | Its distance (Å) |
| --- | --- | --- | --- | --- | --- |
| Sr1 | 0.90 | 0.625 0.625 0.000 | 0.74 | O7 | 2.16 |
| Sr2 | 0.90 | 0.125 0.375 0.250 | 0.75 | O4 | 2.13 |
| O1 | 0.87 | 0.075 0.325 0.650 | 0.56 | Sr2 | 1.90 |
| O3 | 0.87 | 0.600 0.025 0.950 | 0.56 | Sr1 | 1.90 |
| O2 | 0.86 | 0.325 0.175 0.375 | 0.60 | Sr2 | 1.91 |
| O5 | 0.86 | 0.825 0.750 0.800 | 0.59 | Sr1 | 1.93 |
| O7 | 0.86 | 0.750 0.550 0.225 | 0.60 | Sr1 | 1.96 |
| O4 | 0.86 | 0.275 0.600 0.175 | 0.60 | Sr2 | 2.05 |
| O8 | 0.86 | 0.450 0.675 0.750 | 0.60 | Cu4 | 1.95 |
| O6 | 0.86 | 0.925 0.125 0.325 | 0.58 | Cu3 | 1.98 |

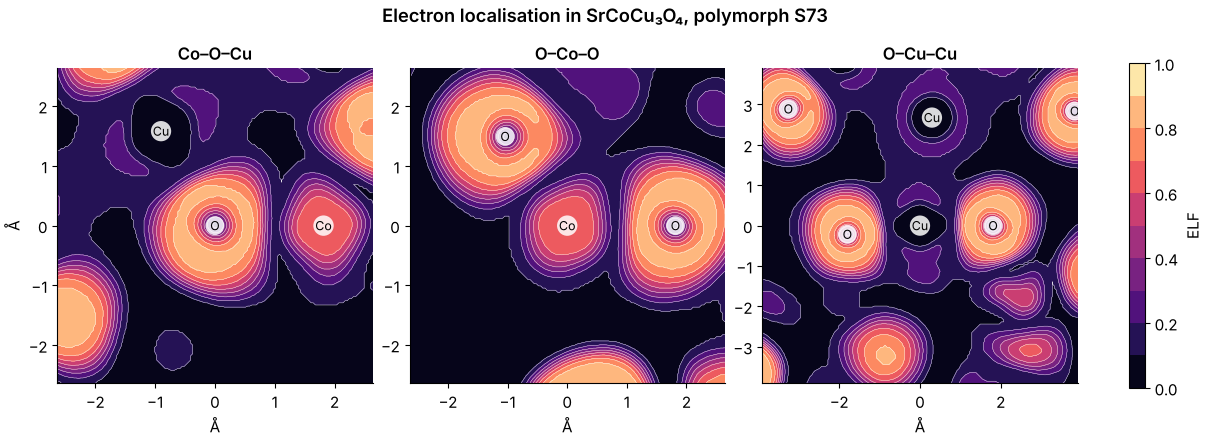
The electron localisation function of the valence electrons in planes through Co–O–Cu, O–Co–O and O–Cu–Cu. Atoms within 0.35 Å of a plane are labelled, and values inside their cores mean nothing. Any specks or ragged edges where the density is low are numerical noise.

VASP averages an electron's electrostatic energy in the smooth density over a small sphere round each nucleus. Between atoms of one element, a lower energy tends to bind the core electrons more tightly. It isn't a core level, which also feels exchange and correlation, and the true shape of the atom's own shells inside its sphere. So calculated core levels can split by more or less. These are VASP's values in eV, with the atoms in order of atomic number.

```
 average (electrostatic) potential at core
       1-120.6241       2-120.4160       3-120.6238       4-120.3705       5-120.4092
       6-120.5641       7-120.3753       8-120.5607       9 -94.3782      10 -94.3774
      11 -60.2783      12 -60.3875      13 -60.3874      14 -60.2182      15 -60.2764
      16 -60.2146      17 -60.7421      18 -60.7506
```

| Site | Energy at the core (eV) | Below the element's mean (eV) | Madelung potential of the Bader charges (V) | Of the nominal charges (V) |
| --- | --- | --- | --- | --- |
| Sr1 | -60.742 | 0.00 | -14.22 | -19.05 |
| Sr2 | -60.751 | 0.00 | -14.19 | -19.01 |
| Co1 | -94.378 | 0.00 | -18.55 | -33.43 |
| Co2 | -94.377 | 0.00 | -18.56 | -33.43 |
| Cu1 | -60.278 | -0.02 | -8.46 | -13.95 |
| Cu2 | -60.388 | +0.09 | -8.11 | -13.59 |
| Cu3 | -60.387 | +0.09 | -8.11 | -13.59 |
| Cu4 | -60.218 | -0.08 | -8.72 | -14.29 |
| Cu5 | -60.276 | -0.02 | -8.47 | -13.96 |
| Cu6 | -60.215 | -0.08 | -8.74 | -14.31 |
| O1 | -120.624 | +0.13 | +13.00 | +22.36 |
| O2 | -120.416 | -0.08 | +13.44 | +22.85 |
| O3 | -120.624 | +0.13 | +12.99 | +22.35 |
| O4 | -120.371 | -0.12 | +14.75 | +23.57 |
| O5 | -120.409 | -0.08 | +13.42 | +22.82 |
| O6 | -120.564 | +0.07 | +13.45 | +22.33 |
| O7 | -120.375 | -0.12 | +14.75 | +23.58 |
| O8 | -120.561 | +0.07 | +13.43 | +22.32 |

The Madelung potentials are Ewald sums over point charges at the other nuclei. A higher one binds electrons more tightly, but it leaves out the atom's own charge and the shapes of its neighbours, so it need not follow small shifts. Their energy, E = ½ Σ qV, is -7.41 eV per atom with the Bader charges and -20.13 with the nominal ones.

## Thermal expansion and heat capacity of polymorph S73

The phonons here are calculated in the learned interatomic potential that was used for the structure search.

A harmonic crystal doesn't expand. A real one does because its frequencies change with strain, so that straining it can lower the phonons' free energy at the cost of some elastic energy. Two routes are taken. The first expands to first order about the static structure, which gives every direction. The second finds the least of the free energy over several volumes, which also gives the bulk modulus against temperature, but it keeps the static shape of the cell at each volume. Neither includes the change of frequency that the phonons' own amplitudes bring.

### Polymorph S73

The structure (Cc, 18 atoms) was taken from DFT and relaxed again in the learned potential, since phonons need a structure at rest in the forces that are used. Its volume went from 13.891 to 14.583 Å³ per atom, a change of 5.0%, and the furthest that an atom moved within the cell was 0.318 Å. The conventional cell is then a = 9.225, b = 9.098 and c = 6.256 Å, with α = 90.0°, β = 89.5° and γ = 90.0°.

The force constants come from moving each of the 18 atoms of the primitive cell by ±0.02 Å along three axes, in a supercell of 2844 atoms whose shortest repeat is 36.4 Å. On a mesh of 10×10×10 wave vectors, which avoids Γ, the frequencies reach 21.03 THz and average 8.70 THz. The lowest is 0.19 THz, so none is imaginary.

The mesh's modes are spread as follows, per atom of the crystal. Each mode is divided among the elements by their shares of its kinetic energy.

| Frequency (THz) | All | O | Co | Cu | Sr |
| --- | --- | --- | --- | --- | --- |
| 0.00 to 0.70 | 0.0114 | 0.0020 | 0.0015 | 0.0050 | 0.0029 |
| 0.70 to 1.40 | 0.1161 | 0.0214 | 0.0129 | 0.0457 | 0.0362 |
| 1.40 to 2.10 | 0.1591 | 0.0273 | 0.0220 | 0.0757 | 0.0341 |
| 2.10 to 2.80 | 0.2226 | 0.0272 | 0.0207 | 0.1418 | 0.0328 |
| 2.80 to 3.51 | 0.3287 | 0.0240 | 0.0158 | 0.2463 | 0.0425 |
| 3.51 to 4.21 | 0.2730 | 0.0234 | 0.0126 | 0.1740 | 0.0630 |
| 4.21 to 4.91 | 0.2277 | 0.0461 | 0.0486 | 0.0937 | 0.0392 |
| 4.91 to 5.61 | 0.1072 | 0.0201 | 0.0216 | 0.0379 | 0.0277 |
| 5.61 to 6.31 | 0.0646 | 0.0124 | 0.0269 | 0.0152 | 0.0100 |
| 6.31 to 7.01 | 0.1390 | 0.0408 | 0.0429 | 0.0363 | 0.0189 |
| 7.01 to 7.71 | 0.1284 | 0.0614 | 0.0280 | 0.0206 | 0.0184 |
| 8.41 to 9.11 | 0.0506 | 0.0425 | 0.0026 | 0.0037 | 0.0017 |
| 9.11 to 9.82 | 0.0606 | 0.0521 | 0.0024 | 0.0042 | 0.0019 |
| 9.82 to 10.52 | 0.0449 | 0.0358 | 0.0063 | 0.0019 | 0.0008 |
| 10.52 to 11.22 | 0.0662 | 0.0540 | 0.0076 | 0.0033 | 0.0013 |
| 11.92 to 12.62 | 0.0967 | 0.0800 | 0.0104 | 0.0055 | 0.0008 |
| 12.62 to 13.32 | 0.0144 | 0.0116 | 0.0017 | 0.0011 | 0.0001 |
| 13.32 to 14.02 | 0.0569 | 0.0530 | 0.0024 | 0.0012 | 0.0002 |
| 14.02 to 14.72 | 0.0542 | 0.0513 | 0.0019 | 0.0009 | 0.0002 |
| 14.72 to 15.42 | 0.0888 | 0.0737 | 0.0065 | 0.0084 | 0.0001 |
| 15.42 to 16.13 | 0.1046 | 0.0858 | 0.0076 | 0.0110 | 0.0001 |
| 16.13 to 16.83 | 0.1022 | 0.0767 | 0.0053 | 0.0201 | 0.0001 |
| 16.83 to 17.53 | 0.0417 | 0.0331 | 0.0011 | 0.0073 | 0.0001 |
| 17.53 to 18.23 | 0.1016 | 0.0841 | 0.0088 | 0.0086 | 0.0001 |
| 18.23 to 18.93 | 0.0279 | 0.0257 | 0.0011 | 0.0011 | 0.0000 |
| 18.93 to 19.63 | 0.0257 | 0.0224 | 0.0006 | 0.0027 | 0.0000 |
| 19.63 to 20.33 | 0.1347 | 0.1167 | 0.0059 | 0.0121 | 0.0000 |
| 20.33 to 21.03 | 0.1508 | 0.1284 | 0.0076 | 0.0148 | 0.0000 |

#### Heat capacity and entropy

With x = hν/kT, a mode adds k·x²eˣ/(eˣ − 1)² to the heat capacity, k[x/(eˣ − 1) − ln(1 − e⁻ˣ)] to the entropy, and hν/2 + kT ln(1 − e⁻ˣ) to the free energy. These are averaged over the mesh, and given per atom. The mean square frequency is 116.73 THz², which corresponds to a Debye temperature of (h/k)·√(5⟨ν²⟩/3) = 669 K.

| T (K) | Free energy (meV) | Energy (meV) | Entropy (k) | Cv (k) | Cv (J/(g K)) |
| --- | --- | --- | --- | --- | --- |
| 0 | 53.97 | 53.97 | 0.0000 | 0.0000 | 0.0000 |
| 30 | 53.85 | 54.25 | 0.1570 | 0.3418 | 0.0638 |
| 40 | 53.66 | 54.64 | 0.2837 | 0.5482 | 0.1023 |
| 50 | 53.35 | 55.19 | 0.4271 | 0.7405 | 0.1381 |
| 75 | 52.03 | 57.22 | 0.8038 | 1.1204 | 0.2090 |
| 100 | 49.90 | 59.94 | 1.1653 | 1.3928 | 0.2598 |
| 125 | 47.03 | 63.18 | 1.4999 | 1.6076 | 0.2999 |
| 150 | 43.46 | 66.85 | 1.8095 | 1.7891 | 0.3337 |
| 200 | 34.43 | 75.21 | 2.3662 | 2.0813 | 0.3882 |
| 250 | 23.16 | 84.67 | 2.8551 | 2.2969 | 0.4284 |
| 300 | 9.91 | 94.92 | 3.2885 | 2.4536 | 0.4576 |
| 350 | −5.11 | 105.75 | 3.6757 | 2.5676 | 0.4789 |
| 400 | −21.71 | 117.01 | 4.0243 | 2.6515 | 0.4946 |
| 450 | −39.74 | 128.57 | 4.3404 | 2.7144 | 0.5063 |
| 500 | −59.07 | 140.38 | 4.6290 | 2.7623 | 0.5152 |
| 600 | −101.22 | 164.49 | 5.1390 | 2.8289 | 0.5276 |
| 700 | −147.44 | 189.06 | 5.5785 | 2.8714 | 0.5356 |
| 800 | −197.21 | 213.94 | 5.9639 | 2.9001 | 0.5409 |
| 900 | −250.10 | 239.02 | 6.3067 | 2.9202 | 0.5447 |
| 1000 | −305.80 | 264.25 | 6.6152 | 2.9349 | 0.5474 |

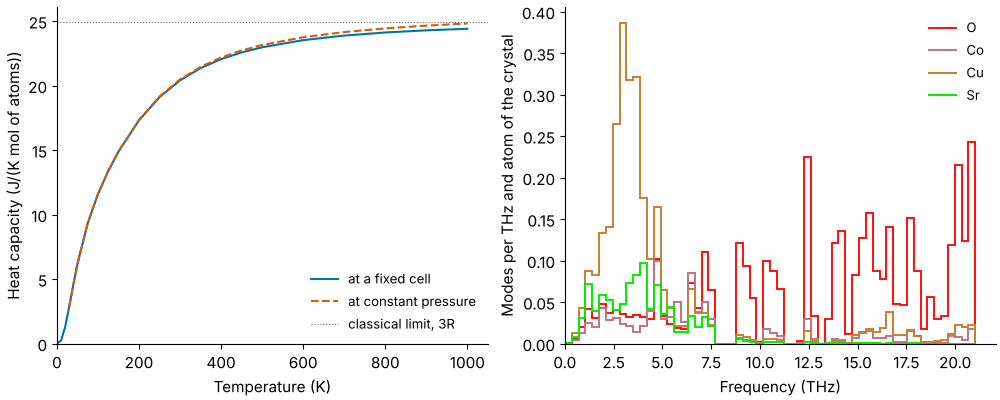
The lattice's heat capacity in S73 (left), and the density of the phonons from which it comes, divided among the elements by their shares of each mode's kinetic energy (right).

#### Stiffness

The cell was strained by ±0.6% in each of the six Voigt directions, with shears as engineering strains, and its atoms were relaxed each time. x, y and z are the Cartesian axes in which the conventional cell's unit vectors are a = (0.008, 0.712, 0.702), b = (0.000, −0.702, 0.712), c = (1.000, 0.000, 0.000). Stresses are in GPa, and positive in tension.

| Strain | xx | yy | zz | yz | xz | xy | Energy (meV/atom) | Largest shift (Å) |
| --- | --- | --- | --- | --- | --- | --- | --- | --- |
| +xx | 0.715 | 0.373 | 0.376 | −0.095 | −0.045 | −0.046 | 0.196 | 0.019 |
| −xx | −0.728 | −0.384 | −0.386 | 0.098 | 0.042 | 0.042 | 0.198 | 0.020 |
| +yy | 0.375 | 0.537 | 0.376 | −0.084 | −0.032 | −0.057 | 0.147 | 0.020 |
| −yy | −0.367 | −0.511 | −0.376 | 0.088 | 0.041 | 0.035 | 0.142 | 0.069 |
| +zz | 0.378 | 0.376 | 0.542 | −0.085 | −0.054 | −0.034 | 0.148 | 0.025 |
| −zz | −0.369 | −0.375 | −0.516 | 0.089 | 0.035 | 0.040 | 0.144 | 0.066 |
| +yz | −0.096 | −0.085 | −0.085 | 0.112 | 0.000 | 0.000 | 0.031 | 0.007 |
| −yz | 0.097 | 0.085 | 0.086 | −0.113 | 0.000 | 0.000 | 0.031 | 0.006 |
| +xz | −0.035 | −0.024 | −0.040 | 0.003 | 0.063 | −0.024 | 0.018 | 0.037 |
| −xz | 0.047 | 0.037 | 0.057 | 0.001 | −0.075 | 0.025 | 0.020 | 0.020 |
| +xy | −0.036 | −0.041 | −0.026 | 0.003 | −0.022 | 0.061 | 0.017 | 0.040 |
| −xy | 0.048 | 0.058 | 0.037 | 0.001 | 0.026 | −0.076 | 0.020 | 0.016 |

Each column of the stiffness is the difference between two such stresses over 0.012. So C₁₁ = (0.715 − (−0.728))/0.012 = 120.3 GPa. Making the matrix symmetric and giving it the relaxed structure's symmetry changes no entry by more than 0.7 GPa.

| C (GPa) | xx | yy | zz | yz | xz | xy |
| --- | --- | --- | --- | --- | --- | --- |
| xx | 120.3 | 62.5 | 62.9 | −16.1 | −7.0 | −7.2 |
| yy | 62.5 | 87.4 | 62.7 | −14.2 | −5.6 | −8.0 |
| zz | 62.9 | 62.7 | 88.1 | −14.4 | −7.8 | −5.7 |
| yz | −16.1 | −14.2 | −14.4 | 18.7 | 0.1 | 0.1 |
| xz | −7.0 | −5.6 | −7.8 | 0.1 | 11.5 | −4.1 |
| xy | −7.2 | −8.0 | −5.7 | 0.1 | −4.1 | 11.4 |

Its least eigenvalue is 5.7 GPa, so it resists every strain. Its inverse is the compliance S, and one over the sum of S's upper left nine entries is the static bulk modulus under even pressure, 49.2 GPa.

#### Grüneisen parameters

The force constants were calculated again in each of the twelve strained cells. A mode with eigenvector e and angular frequency ω then has γᵢ = −⟨e|∂D/∂εᵢ|e⟩/(2ω²) = −∂ln ω/∂εᵢ, where D is the dynamical matrix, and its volume parameter is the mean of γ along x, y and z. The optical modes at Γ are these. Modes within 0.005 THz share their mean. No separate long-range electric term is added to the phonons, so the splitting of longitudinal from transverse optical modes is missing at Γ and rough near it.

| Mode | THz | Mostly | γ xx | γ yy | γ zz | γ volume |
| --- | --- | --- | --- | --- | --- | --- |
| 4 | 0.32 | Sr 44% | −68.49 | 1.50 | −6.95 | −24.65 |
| 5 | 1.23 | Cu 75% | −5.05 | −2.39 | −4.23 | −3.89 |
| 6 | 2.13 | Sr 41% | −0.24 | −0.93 | −1.06 | −0.74 |
| 7 | 2.67 | Cu 79% | −0.44 | −0.22 | −0.30 | −0.32 |
| 8 | 2.73 | Cu 78% | 0.02 | 0.26 | 0.10 | 0.13 |
| 9 | 2.82 | Cu 87% | 1.87 | 1.69 | 1.74 | 1.77 |
| 10 | 2.96 | Cu 78% | 0.53 | 1.30 | 1.01 | 0.94 |
| 11 | 3.03 | Cu 37% | −0.69 | −0.35 | −0.58 | −0.54 |
| 12 | 3.07 | Cu 85% | 1.69 | 2.16 | 1.85 | 1.90 |
| 13 | 3.14 | Cu 72% | 0.35 | −0.05 | −0.06 | 0.08 |
| 14 | 3.32 | Sr 35% | 0.23 | 0.00 | 0.07 | 0.10 |
| 15 | 3.49 | Cu 76% | 0.09 | 0.75 | 0.57 | 0.47 |
| 16 | 3.58 | Cu 75% | 0.08 | 0.22 | 0.16 | 0.15 |
| 17 | 3.71 | Cu 96% | −0.03 | 0.47 | 0.49 | 0.31 |
| 18 | 3.88 | Cu 63% | 0.57 | −0.05 | −0.02 | 0.17 |
| 19 | 3.99 | Cu 59% | 0.01 | 0.32 | 0.10 | 0.14 |
| 20 | 4.04 | Cu 42% | 0.79 | 0.80 | 1.12 | 0.90 |
| 21 | 4.40 | Cu 51% | 0.12 | 0.20 | 0.12 | 0.15 |
| 22 | 4.52 | Cu 63% | −0.44 | −0.39 | −0.25 | −0.36 |
| 23 | 4.77 | Cu 37% | 1.09 | 0.64 | 0.47 | 0.73 |
| 24 | 4.82 | Sr 36% | 1.57 | 1.18 | 1.34 | 1.36 |
| 25 | 4.88 | Cu 50% | 0.16 | 0.75 | 0.59 | 0.50 |
| 26 | 5.40 | Co 52% | 0.52 | 0.26 | 0.20 | 0.32 |
| 27 | 5.56 | Cu 34% | −0.07 | 0.08 | 0.01 | 0.01 |
| 28 | 6.34 | Co 40% | 0.11 | 0.49 | 0.46 | 0.35 |
| 29 | 6.67 | Cu 29% | 0.74 | 0.93 | 0.92 | 0.87 |
| 30 | 7.04 | O 39% | 1.47 | 1.58 | 1.57 | 1.54 |
| 31 | 7.23 | O 48% | 1.43 | 1.15 | 1.14 | 1.24 |
| 32 | 7.60 | O 43% | 1.48 | 1.24 | 1.24 | 1.32 |
| 33 | 8.97 | O 84% | 2.56 | 2.12 | 2.14 | 2.27 |
| 34 | 9.63 | O 85% | 2.11 | 1.25 | 1.23 | 1.53 |
| 35 | 10.62 | O 79% | 1.88 | 1.90 | −0.31 | 1.16 |
| 36 | 10.63 | O 82% | 1.98 | 0.15 | 2.39 | 1.51 |
| 37 | 12.22 | O 93% | 2.34 | 0.90 | 0.88 | 1.37 |
| 38 | 12.64 | O 73% | 1.27 | 0.71 | 0.76 | 0.92 |
| 39 | 13.68 | O 90% | 0.25 | 0.53 | 0.51 | 0.43 |
| 40 | 14.29 | O 95% | 0.48 | 0.51 | 0.54 | 0.51 |
| 41 | 14.91 | O 80% | 0.80 | 0.70 | 0.70 | 0.73 |
| 42 | 15.07 | O 90% | 0.86 | 0.66 | 0.63 | 0.72 |
| 43 | 15.29 | O 80% | 0.11 | 0.93 | 0.94 | 0.66 |
| 44 | 16.42 | O 70% | 0.62 | 0.78 | 0.77 | 0.72 |
| 45 | 16.69 | O 71% | 0.71 | 0.66 | 0.67 | 0.68 |
| 46 | 17.26 | O 77% | 2.04 | 0.89 | 0.89 | 1.28 |
| 47 | 17.43 | O 90% | 1.06 | 0.57 | 0.54 | 0.72 |
| 48 | 17.76 | O 80% | 1.01 | 0.52 | 0.59 | 0.71 |
| 49 | 18.69 | O 99% | 0.94 | 1.35 | 1.36 | 1.22 |
| 50 | 19.85 | O 84% | 0.72 | 0.62 | 0.59 | 0.65 |
| 51 | 19.90 | O 82% | 0.91 | 0.83 | 0.87 | 0.87 |
| 52 | 20.32 | O 93% | 0.74 | 0.41 | 0.41 | 0.52 |
| 53 | 20.75 | O 81% | 1.04 | 1.04 | 1.04 | 1.04 |
| 54 | 20.92 | O 88% | 0.64 | 0.28 | 0.31 | 0.41 |

Over the whole mesh, with the branches numbered by frequency at each wave vector:

| Branch | Range (THz) | Mean γ | Its standard deviation | Heat capacity at 300 K (k) | Mostly |
| --- | --- | --- | --- | --- | --- |
| 1 | 0.19 to 1.41 | −3.42 | 1.50 | 0.998 | Cu 39% |
| 2 | 0.26 to 1.60 | −2.10 | 1.14 | 0.997 | Cu 39% |
| 3 | 0.42 to 1.87 | −1.04 | 1.71 | 0.995 | Cu 41% |
| 4 | 0.46 to 2.02 | −0.27 | 0.96 | 0.994 | Cu 50% |
| 5 | 1.28 to 2.20 | 0.21 | 0.70 | 0.992 | Cu 50% |
| 6 | 1.88 to 2.36 | 0.18 | 0.40 | 0.990 | Cu 51% |
| 7 | 2.15 to 2.67 | 0.34 | 0.36 | 0.988 | Cu 59% |
| 8 | 2.29 to 2.74 | 0.46 | 0.41 | 0.986 | Cu 66% |
| 9 | 2.57 to 2.90 | 0.46 | 0.42 | 0.984 | Cu 72% |
| 10 | 2.59 to 2.95 | 0.44 | 0.33 | 0.983 | Cu 79% |
| 11 | 2.80 to 3.12 | 0.38 | 0.39 | 0.982 | Cu 79% |
| 12 | 2.92 to 3.17 | 0.58 | 0.47 | 0.980 | Cu 78% |
| 13 | 3.06 to 3.29 | 0.39 | 0.33 | 0.979 | Cu 74% |
| 14 | 3.11 to 3.49 | 0.29 | 0.27 | 0.977 | Cu 71% |
| 15 | 3.29 to 3.55 | 0.20 | 0.17 | 0.975 | Cu 71% |
| 16 | 3.40 to 3.69 | 0.16 | 0.17 | 0.973 | Cu 71% |
| 17 | 3.51 to 3.76 | 0.21 | 0.16 | 0.972 | Cu 75% |
| 18 | 3.63 to 3.97 | 0.26 | 0.16 | 0.970 | Cu 66% |
| 19 | 3.76 to 4.12 | 0.52 | 0.15 | 0.967 | Cu 51% |
| 20 | 3.85 to 4.21 | 0.53 | 0.18 | 0.965 | Cu 56% |
| 21 | 4.22 to 4.52 | 0.41 | 0.17 | 0.961 | Cu 51% |
| 22 | 4.45 to 4.68 | 0.13 | 0.22 | 0.956 | Cu 45% |
| 23 | 4.55 to 4.92 | 0.51 | 0.22 | 0.953 | Cu 30% |
| 24 | 4.70 to 4.98 | 0.53 | 0.26 | 0.952 | Cu 38% |
| 25 | 4.84 to 5.40 | 0.73 | 0.29 | 0.947 | Cu 41% |
| 26 | 5.12 to 5.57 | 0.67 | 0.25 | 0.941 | Cu 32% |
| 27 | 5.52 to 6.25 | 0.43 | 0.35 | 0.929 | Co 44% |
| 28 | 6.10 to 6.58 | 0.72 | 0.26 | 0.917 | Co 33% |
| 29 | 6.37 to 6.73 | 0.76 | 0.21 | 0.912 | Co 31% |
| 30 | 6.52 to 7.20 | 1.06 | 0.33 | 0.905 | O 34% |
| 31 | 7.14 to 7.32 | 1.29 | 0.05 | 0.895 | O 51% |
| 32 | 7.28 to 7.67 | 1.40 | 0.06 | 0.890 | O 47% |
| 33 | 8.92 to 9.23 | 2.09 | 0.07 | 0.843 | O 84% |
| 34 | 9.17 to 9.62 | 1.86 | 0.15 | 0.830 | O 86% |
| 35 | 10.12 to 10.67 | 1.22 | 0.10 | 0.797 | O 80% |
| 36 | 10.63 to 11.03 | 1.27 | 0.07 | 0.783 | O 82% |
| 37 | 12.23 to 12.52 | 1.10 | 0.12 | 0.728 | O 83% |
| 38 | 12.44 to 12.67 | 1.09 | 0.10 | 0.721 | O 82% |
| 39 | 13.47 to 14.14 | 0.49 | 0.06 | 0.677 | O 93% |
| 40 | 13.90 to 14.43 | 0.58 | 0.03 | 0.661 | O 95% |
| 41 | 14.83 to 15.63 | 0.63 | 0.03 | 0.629 | O 82% |
| 42 | 15.03 to 15.66 | 0.73 | 0.07 | 0.618 | O 83% |
| 43 | 15.22 to 16.09 | 0.82 | 0.12 | 0.608 | O 85% |
| 44 | 15.99 to 16.62 | 0.76 | 0.13 | 0.589 | O 76% |
| 45 | 16.30 to 16.75 | 0.68 | 0.05 | 0.573 | O 75% |
| 46 | 16.32 to 17.38 | 1.03 | 0.22 | 0.559 | O 78% |
| 47 | 17.43 to 17.85 | 0.70 | 0.02 | 0.535 | O 83% |
| 48 | 17.68 to 18.32 | 0.67 | 0.02 | 0.523 | O 83% |
| 49 | 18.56 to 19.82 | 1.16 | 0.04 | 0.484 | O 90% |
| 50 | 19.72 to 20.12 | 0.83 | 0.18 | 0.457 | O 86% |
| 51 | 19.91 to 20.29 | 0.88 | 0.10 | 0.449 | O 87% |
| 52 | 20.18 to 20.60 | 0.96 | 0.19 | 0.441 | O 85% |
| 53 | 20.59 to 20.84 | 0.43 | 0.18 | 0.430 | O 86% |
| 54 | 20.81 to 21.03 | 0.43 | 0.05 | 0.423 | O 86% |

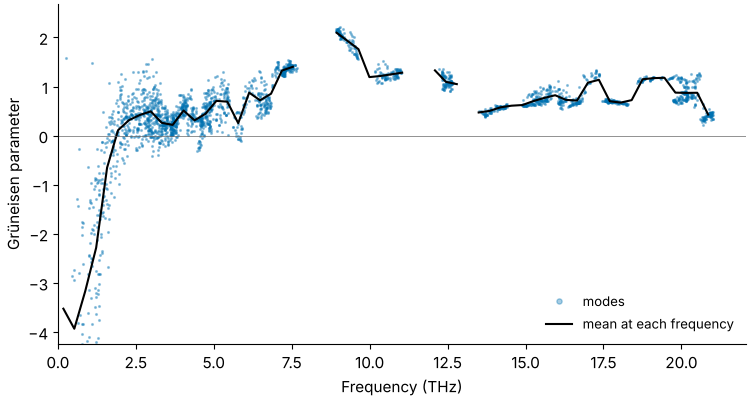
The volume Grüneisen parameters of 2,500 modes of S73 picked at random from the mesh, of which 15 lie outside the plot. A positive one softens as the crystal swells. Modes with a negative one hold 13.2% of the heat capacity at 300 K.

#### Expansion to first order

Warming at a fixed cell builds up a thermal pressure, positive in compression, whose slope with temperature is Σ c·γᵢ/V over the modes, where c is a mode's heat capacity. Letting the cell yield turns that into α = S·Σ c·γ/V. At 300 K, Cv = 2.4536 k per atom and V = 14.583 Å³ per atom, so Cv/V = 2.3229 MPa/K.

| Direction | γ, weighted by heat capacity | Thermal pressure's slope (MPa/K) | α (10⁻⁶/K) |
| --- | --- | --- | --- |
| xx | 0.420 | 0.976 | −0.42 |
| yy | 0.490 | 1.139 | 6.64 |
| zz | 0.436 | 1.013 | 1.54 |
| yz | −0.065 | −0.152 | −1.85 |
| xz | −0.128 | −0.296 | −33.90 |
| xy | −0.134 | −0.312 | −34.29 |

The first three add up to a volume coefficient of 7.8×10⁻⁶/K, and the shears are engineering strains. The tensor's principal values are −22.9, 4.9, 25.7×10⁻⁶/K. Zero-point motion alone swells the static cell by 0.39% in volume. The heat capacity at constant pressure adds T·V·α·C·α, which is 0.0094 k per atom at 300 K.

| T (K) | γ = αBV/Cv | α along a (10⁻⁶/K) | along b | along c | α volume | Volume over the static one (%) | Cp (J/(K mol of atoms)) |
| --- | --- | --- | --- | --- | --- | --- | --- |
| 30 | −0.563 | −1.46 | 1.74 | −4.02 | −3.71 | 0.383 | 2.843 |
| 40 | −0.263 | 0.50 | 1.00 | −4.32 | −2.78 | 0.380 | 4.559 |
| 50 | −0.123 | 2.16 | 0.45 | −4.43 | −1.76 | 0.378 | 6.157 |
| 75 | 0.012 | 4.41 | 0.05 | −4.31 | 0.26 | 0.376 | 9.317 |
| 100 | 0.061 | 4.89 | 0.46 | −3.90 | 1.63 | 0.379 | 11.586 |
| 125 | 0.088 | 4.68 | 1.17 | −3.36 | 2.71 | 0.384 | 13.377 |
| 150 | 0.107 | 4.30 | 1.92 | −2.80 | 3.68 | 0.392 | 14.891 |
| 200 | 0.134 | 3.60 | 3.25 | −1.79 | 5.39 | 0.415 | 17.338 |
| 250 | 0.152 | 3.13 | 4.25 | −1.01 | 6.74 | 0.445 | 19.152 |
| 300 | 0.164 | 2.83 | 4.98 | −0.44 | 7.76 | 0.482 | 20.479 |
| 350 | 0.172 | 2.62 | 5.50 | −0.02 | 8.51 | 0.522 | 21.451 |
| 400 | 0.178 | 2.49 | 5.89 | 0.28 | 9.08 | 0.567 | 22.173 |
| 450 | 0.182 | 2.39 | 6.17 | 0.51 | 9.50 | 0.613 | 22.721 |
| 500 | 0.185 | 2.32 | 6.39 | 0.69 | 9.83 | 0.661 | 23.144 |
| 600 | 0.189 | 2.22 | 6.68 | 0.93 | 10.28 | 0.762 | 23.745 |
| 700 | 0.191 | 2.16 | 6.87 | 1.08 | 10.57 | 0.866 | 24.146 |
| 800 | 0.193 | 2.12 | 7.00 | 1.19 | 10.77 | 0.973 | 24.431 |
| 900 | 0.194 | 2.10 | 7.09 | 1.26 | 10.90 | 1.082 | 24.645 |
| 1000 | 0.195 | 2.08 | 7.16 | 1.31 | 11.01 | 1.191 | 24.812 |

Under 30 K the mesh is too coarse for the few modes that count.

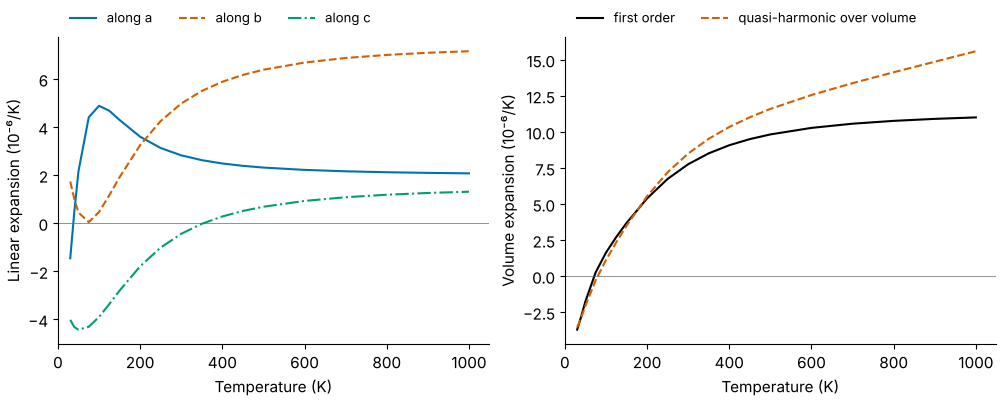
The coefficients of thermal expansion of S73, along the conventional cell's axes to first order (left) and of its volume (right). The quasi-harmonic curve ends where its least free energy leaves the volumes in the fit, or at 1,000 K.

#### The quasi-harmonic approximation over volume

At each of these volumes the cell's shape and the atoms were relaxed in the static potential, and the phonons were calculated again. Energies are in meV per atom, the static one being measured from the static minimum.

| Change (%) | Volume (Å³/atom) | Static energy | Static pressure (GPa) | Lowest mode (THz) | Mean (THz) | Phonons' free energy at 0 K | 300 K | 600 K | 900 K | In the fit |
| --- | --- | --- | --- | --- | --- | --- | --- | --- | --- | --- |
| −3.5 | 14.073 | 1.96 | 1.004 | 0.18 | 8.668 | 53.77 | 10.05 | −100.85 | −249.52 | no |
| −2.0 | 14.292 | 0.77 | 0.729 | 0.17 | 8.707 | 54.01 | 10.10 | −100.87 | −249.60 | no |
| −1.0 | 14.437 | 0.22 | 0.459 | 0.09 | 8.717 | 54.07 | 10.00 | −101.09 | −249.93 | yes |
| 0.0 | 14.583 | 0.00 | 0.000 | 0.19 | 8.699 | 53.97 | 9.91 | −101.22 | −250.10 | yes |
| 1.0 | 14.729 | 0.23 | −0.494 | 0.19 | 8.665 | 53.75 | 9.58 | −101.78 | −250.91 | yes |
| 2.0 | 14.875 | 0.90 | −0.984 | 0.21 | 8.636 | 53.57 | 9.49 | −101.86 | −251.00 | yes |
| 3.5 | 15.094 | 2.76 | −1.724 | 0.22 | 8.573 | 53.18 | 8.89 | −102.86 | −252.45 | yes |
| 5.0 | 15.312 | 5.57 | −2.399 | 0.22 | 8.516 | 52.83 | 8.43 | −103.62 | −253.53 | yes |
| 7.0 | 15.604 | 10.72 | −3.256 | 0.22 | 8.432 | 52.31 | 7.63 | −104.97 | −255.48 | yes |
| 9.5 | 15.969 | 19.29 | −4.259 | 0.23 | 8.326 | 51.65 | 6.70 | −106.50 | −257.69 | yes |

Modes that are imaginary or under 0.1 THz are left out of the sums, and take their entropy with them. So the fit uses the longest run of volumes round the static one in which a real lowest mode keeps a third of its frequency, the share that is left out changes by under 0.05%, the cell relaxed, and the results lie on smooth curves.

The static energy is fitted by a third-order Birch–Murnaghan curve, which gives the calculated pressures within 0.07 GPa, and the phonons' free energy by a parabola, which misses it at 300 K by at most 0.130 meV per atom. Their sum F is least at the equilibrium volume. There B = V·∂²F/∂V², α = (∂s/∂V)/B with s the entropy, and Cp = Cv + T·V·B·α².

| T (K) | Volume (Å³/atom) | B (GPa) | α volume (10⁻⁶/K) | The same to first order | Cp (J/(K mol of atoms)) |
| --- | --- | --- | --- | --- | --- |
| 0 | 14.6441 | 49.8 | 0.0 | 0.0 | 0.000 |
| 50 | 14.6426 | 49.7 | −2.1 | −1.8 | 6.169 |
| 75 | 14.6418 | 49.7 | −0.3 | 0.3 | 9.329 |
| 100 | 14.6422 | 49.6 | 1.1 | 1.6 | 11.596 |
| 125 | 14.6429 | 49.5 | 2.3 | 2.7 | 13.384 |
| 150 | 14.6437 | 49.4 | 3.5 | 3.7 | 14.894 |
| 200 | 14.6471 | 49.1 | 5.5 | 5.4 | 17.326 |
| 250 | 14.6517 | 48.7 | 7.2 | 6.7 | 19.121 |
| 300 | 14.6575 | 48.4 | 8.5 | 7.8 | 20.426 |
| 350 | 14.6644 | 48.0 | 9.5 | 8.5 | 21.376 |
| 400 | 14.6716 | 47.6 | 10.3 | 9.1 | 22.078 |
| 450 | 14.6793 | 47.2 | 11.0 | 9.5 | 22.604 |
| 500 | 14.6877 | 46.8 | 11.6 | 9.8 | 23.006 |
| 600 | 14.7053 | 45.9 | 12.6 | 10.3 | 23.569 |
| 700 | 14.7245 | 45.0 | 13.4 | 10.6 | 23.933 |
| 800 | 14.7448 | 44.2 | 14.1 | 10.8 | 24.183 |
| 900 | 14.7662 | 43.3 | 14.9 | 10.9 | 24.364 |
| 1000 | 14.7888 | 42.3 | 15.6 | 11.0 | 24.500 |

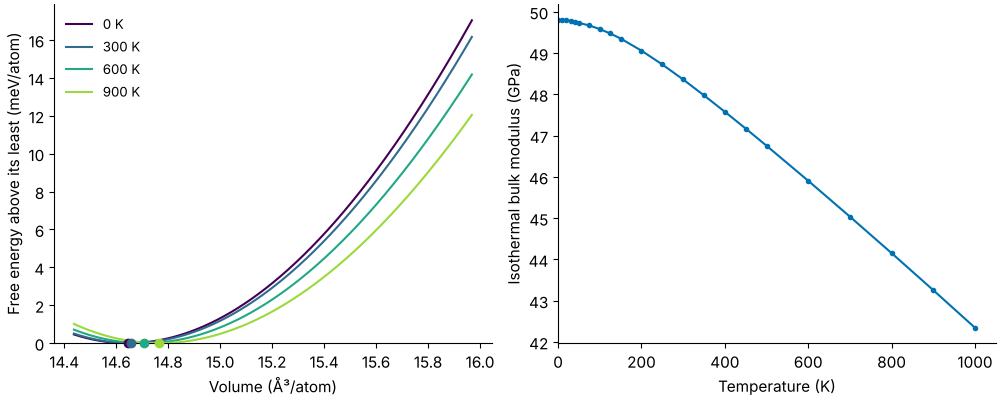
The fitted quasi-harmonic free energy of S73 against volume, each curve measured from its own lowest value, with a dot on each minimum that lies inside the range (left). The bulk modulus is the curvature at the minimum (right).

#### Error bars

The first-order calculation was repeated with a supercell of 1188 atoms, a mesh of 8×8×8 and strains of ±1.0%. Its lowest mode is 0.23 THz. At 300 K the two runs give the following.

| Run | α along a (10⁻⁶/K) | along b | along c | α volume | γ = αBV/Cv | Static B (GPa) | Cp (J/(K mol of atoms)) | Entropy (J/(K mol of atoms)) |
| --- | --- | --- | --- | --- | --- | --- | --- | --- |
| Main | 2.83 | 4.98 | −0.44 | 7.76 | 0.16 | 49.16 | 20.48 | 27.34 |
| Repeated | 7.70 | 5.55 | −4.30 | 9.53 | 0.20 | 48.46 | 20.55 | 27.34 |

The fit over volume was repeated without an outer volume.

| Fit | B (GPa) | α volume (10⁻⁶/K) |
| --- | --- | --- |
| All volumes | 48.36 | 8.50 |
| Without the smallest | 49.74 | 9.62 |
| Without the largest | 46.71 | 7.29 |

The potential was tested against r²SCAN+rVV10 (with parallel spins, and U = 4.00 eV on Co, from the calculation of U) in a cell of 18 atoms of S73, at rest and with every atom moved at random by about 0.06 Å along each axis, one way and then the opposite way. The part of the forces that changes sign is harmonic, and the part that keeps its sign is anharmonic.

| Part | DFT's rms force (eV/Å) | The potential's over DFT's, by least squares | Rms miss |
| --- | --- | --- | --- |
| Harmonic | 0.9003 | 1.00 | 6% |
| Anharmonic | 0.1598 | 1.04 | 17% |

Scaling each set of constants to match DFT gives a further row. The expansion goes as the cubic constants over the square of the harmonic ones, γ as their plain ratio, B as the harmonic ones, and the entropy as −1.5R times their logarithm.

| Value | Source | Arithmetic | Change |
| --- | --- | --- | --- |
| Volume expansion, first order (10⁻⁶/K) | supercell, mesh and strain | 9.53 − 7.76 | 1.77 |
| Volume expansion, first order (10⁻⁶/K) | the two theories | 8.50 − 7.76 | 0.74 |
| Volume expansion, first order (10⁻⁶/K) | the potential against DFT | 7.76 × (1.00²/1.04 − 1) | −0.30 |
| Volume expansion, quasi-harmonic over volume (10⁻⁶/K) | the two theories | 7.76 − 8.50 | −0.74 |
| Volume expansion, quasi-harmonic over volume (10⁻⁶/K) | the fit's range | 7.29 − 8.50 | −1.21 |
| Volume expansion, quasi-harmonic over volume (10⁻⁶/K) | the potential against DFT | 8.50 × (1.00²/1.04 − 1) | −0.33 |
| Grüneisen parameter, αBV/Cv | supercell, mesh and strain | 0.20 − 0.16 | 0.04 |
| Grüneisen parameter, αBV/Cv | the two theories | 0.74 × 0.0212, which is BV/Cv in 10⁶ K | 0.02 |
| Grüneisen parameter, αBV/Cv | the potential against DFT | 0.16 × (1.00/1.04 − 1) | −0.01 |
| Cp (J/(K mol of atoms)) | supercell, mesh and strain | 20.55 − 20.48 | 0.07 |
| Cp (J/(K mol of atoms)) | the expansion's bar | 2 × 1.94/53.56 × 0.08, which is Cp − Cv; 53.56 is the sum of the principal expansions without their signs | 0.01 |
| Vibrational entropy (J/(K mol of atoms)) | supercell, mesh and strain | 27.34 − 27.34 | 0.00 |
| Vibrational entropy (J/(K mol of atoms)) | the potential against DFT | 1.5R × ln 1.00 | 0.00 |
| Static bulk modulus (GPa) | supercell, mesh and strain | 48.46 − 49.16 | −0.70 |
| Static bulk modulus (GPa) | the potential against DFT | 49.16 × (1/1.00 − 1) | 0.00 |
| Bulk modulus, quasi-harmonic over volume (GPa) | the fit's range | 46.71 − 48.36 | −1.65 |
| Bulk modulus, quasi-harmonic over volume (GPa) | the potential against DFT | 48.36 × (1/1.00 − 1) | 0.00 |

A value's bar is the root of the sum of the squares of its changes, and at least one in the last place that is printed.

### The polymorph's values

| At 300 K | Value | Error bar | The bar covers |
| --- | --- | --- | --- |
| Volume expansion, first order (10⁻⁶/K) | 7.8 | ±1.9 | supercell, mesh and strain; the two theories; the potential against DFT |
| Volume expansion, quasi-harmonic over volume (10⁻⁶/K) | 8.5 | ±1.5 | the two theories; the fit's range; the potential against DFT |
| Grüneisen parameter, αBV/Cv | 0.16 | ±0.05 | supercell, mesh and strain; the two theories; the potential against DFT |
| Cp (J/(K mol of atoms)) | 20.48 | ±0.07 | supercell, mesh and strain; the expansion's bar |
| Vibrational entropy (J/(K mol of atoms)) | 27.34 | ±0.01 | supercell, mesh and strain; the potential against DFT |
| Static bulk modulus (GPa) | 49.2 | ±0.7 | supercell, mesh and strain; the potential against DFT |
| Bulk modulus, quasi-harmonic over volume (GPa) | 48.4 | ±1.6 | the fit's range; the potential against DFT |
| Cp (J/(g K)) | 0.459 | ±0.002 | supercell, mesh and strain; the expansion's bar |
| Debye temperature of the hot limit, from the mean square frequency (K) | 669 | not calculated | nothing |

The linear expansion of S73 at 300 K, to first order and in 10⁻⁶/K, is:

| Run | Along a | Along b | Along c | Least principal value | Middle | Greatest |
| --- | --- | --- | --- | --- | --- | --- |
| Main | 2.8 | 5.0 | −0.4 | −22.9 | 4.9 | 25.7 |
| Repeated with other settings | 7.7 | 5.6 | −4.3 | −34.3 | 5.5 | 38.3 |

No bar covers anharmonicity beyond the quasi-harmonic level or the functional's error. The test against DFT enters only as overall ratios of the forces in a fixed cell, and strains nothing, so the potential's error can be far over these bars, most of all in the bulk modulus. For these phonons DFT's structure of S73 was relaxed afresh in the learned potential, which changed it by 5.0% in volume and up to 0.32 Å in an atom's place. The phonons are those of the result, which can differ from the search's structure too. As relaxed in the potential, S73 has only the symmetry P1 within the tolerance used, so tensors' entries that DFT's Cc forbids, and small differences between its equal sites, shouldn't be trusted. The potential has no spins, so magnetic order, its heat capacity and its coupling to the lattice are left out. No separate long-range electric term is added to the phonons, so the splitting of longitudinal from transverse optical modes is missing at Γ and rough near it. Values above room temperature assume that the phase survives.

The route over volume fits a parabola to the phonons' free energy and entropy. On the same volumes, other polynomials give:

| T (K) | Fit | Volume expansion (10⁻⁶/K) | Bulk modulus (GPa) |
| --- | --- | --- | --- |
| 300 | Parabola, as above | 8.5 | 48.4 |
| 300 | Cubic | 7.1 | 44.5 |
| 300 | Quartic | 7.1 | 44.6 |
| 900 | Parabola, as above | 14.9 | 43.3 |
| 900 | Cubic | 17.3 | 35.1 |
| 900 | Quartic | 16.2 | 36.1 |

So these quasi-harmonic values hang on the fit's order, which no bar covers. The higher orders also follow the noise more, so they don't replace the parabola's.

## Powder patterns and thermal motion of polymorph S73

DFT here is VASP in r²SCAN+rVV10.

The phonons here are calculated in the learned interatomic potential that was used for the structure search.

A powder pattern is how a laboratory would recognise the phase. The lines' places follow from the cell by Bragg's law, λ = 2d sin θ, and their strengths from the structure factor F = Σ f·exp(−2π² g·U·g)·exp(2πi g·r), summed over the atoms. Here g is the reciprocal vector of length 1/d, r an atom's place, U its tensor of mean square displacements, and f its scattering strength. For X-rays f starts at the atomic number and falls with sin θ/λ, and for neutrons it's a fixed length, which doesn't grow with the atomic number. Both come from standard tables for neutral, natural atoms. The wavelength is set to λ = 1.5406 Å (copper Kα₁) throughout.

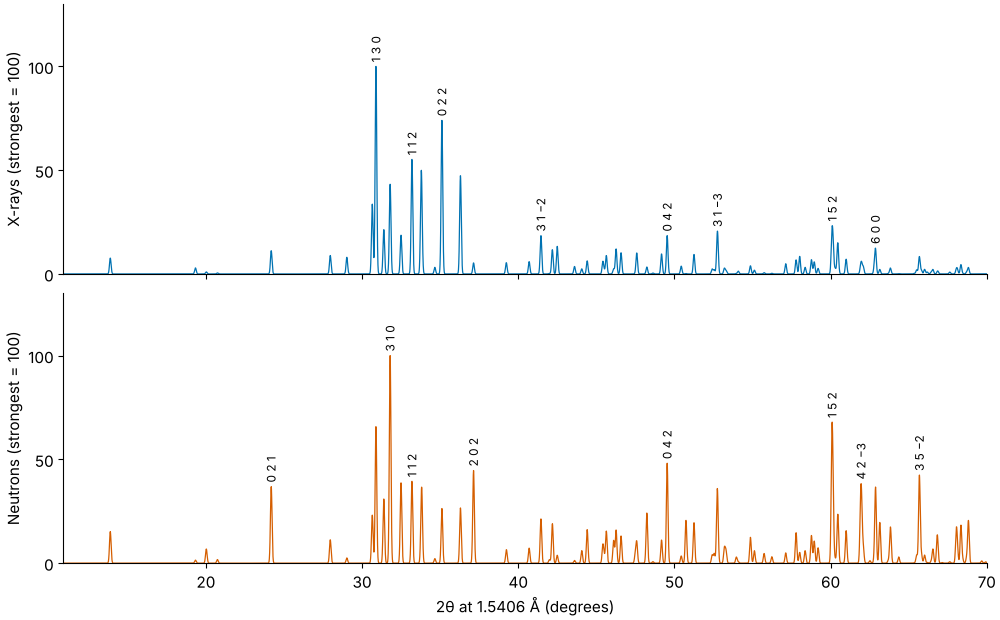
The calculated powder pattern of S73, for X-rays (top) and neutrons (bottom). Lines are given a full width of 0.12°, and some strong peaks are labelled, in the conventional cell of S73, by the reflection that adds the most at their top.

### Polymorph S73

DFT's static cell, in Cc, has a = 8.891, b = 9.151 and c = 6.164 Å, with α = 90.0°, β = 94.3° and γ = 90.0°. The thermal strain comes from the learned potential's phonons in twelve strained cells. To first order it is the elastic compliance times Σ E·γ/V, where E is a mode's energy with its zero-point part, γ its Grüneisen tensor and V the volume. At 300 K that gives 0.12%, 0.31% and 0.21% along a, b and c. The cell then has a = 8.902, b = 9.180 and c = 6.177 Å, with α = 90.0°, β = 95.5° and γ = 90.0°, which is 0.5% larger in volume. The fractional coordinates are left as DFT's.

#### Thermal motion

An atom of mass m has U = Σ E·e·e*/(m·ω²), averaged over the mesh's wave vectors and summed over the branches, where E is a mode's energy with its zero-point part and e the atom's part of its eigenvector. These come from the learned potential's harmonic phonons, on a mesh of 10×10×10. A finite mesh misses a little of the longest waves' motion. At 300 K the distinct sites have the following, in Å², with B = 8π²U for the mean.

| Element and Wyckoff letter | x | y | z | Least U | Middle | Greatest | Mean U | B |
| --- | --- | --- | --- | --- | --- | --- | --- | --- |
| O a | 0.8401 | 0.8965 | 0.0786 | 0.0143 | 0.0152 | 0.0206 | 0.0167 | 1.32 |
| O a | 0.5359 | 0.8022 | 0.3755 | 0.0109 | 0.0143 | 0.0438 | 0.0230 | 1.81 |
| O a | 0.6932 | 0.4126 | 0.2420 | 0.0098 | 0.0147 | 0.0157 | 0.0134 | 1.06 |
| O a | 0.4810 | 0.8042 | 0.8823 | 0.0089 | 0.0143 | 0.0247 | 0.0160 | 1.26 |
| Co a | 0.5371 | 0.6996 | 0.6277 | 0.0098 | 0.0115 | 0.0153 | 0.0122 | 0.96 |
| Cu a | 0.8272 | 0.0051 | 0.3230 | 0.0142 | 0.0161 | 0.0211 | 0.0172 | 1.35 |
| Cu a | 0.0303 | 0.5007 | 0.3816 | 0.0117 | 0.0148 | 0.0186 | 0.0150 | 1.19 |
| Cu a | 0.8551 | 0.6624 | 0.6070 | 0.0113 | 0.0155 | 0.0186 | 0.0151 | 1.20 |
| Sr a | 0.6943 | 0.3269 | 0.6236 | 0.0107 | 0.0121 | 0.0251 | 0.0160 | 1.26 |

| T (K) | Mean U of O | Mean U of Co | Mean U of Cu | Mean U of Sr |
| --- | --- | --- | --- | --- |
| 0 | 0.0039 | 0.0020 | 0.0026 | 0.0021 |
| 100 | 0.0072 | 0.0046 | 0.0058 | 0.0057 |
| 200 | 0.0121 | 0.0083 | 0.0107 | 0.0108 |
| 300 | 0.0173 | 0.0122 | 0.0158 | 0.0160 |
| 400 | 0.0226 | 0.0161 | 0.0209 | 0.0212 |
| 600 | 0.0334 | 0.0240 | 0.0312 | 0.0317 |
| 900 | 0.0497 | 0.0360 | 0.0468 | 0.0475 |

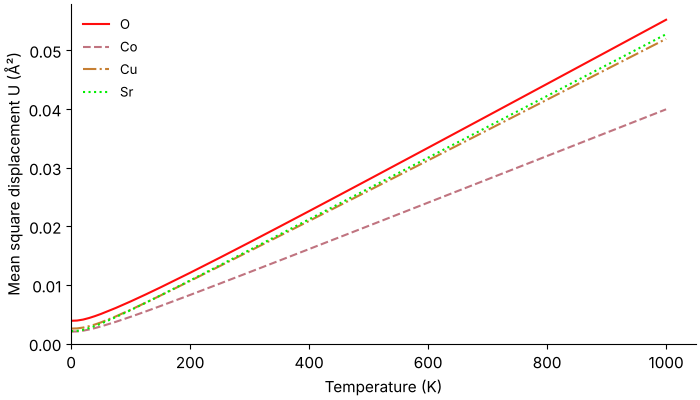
The harmonic mean square displacement along one direction in S73, averaged over directions and over each element's atoms. What remains at 0 K is zero-point motion.

#### The strongest X-ray line, worked through

For 1 3 0, d = 2.8927 Å, so 2θ = 30.89° and sin θ/λ = 0.1729 per Å. Each element's sum is over its atoms in the calculated cell of 18, and holds their phases and thermal factors.

| Element | f (electrons) | Sum, real part | Imaginary part |
| --- | --- | --- | --- |
| O | 6.09 | −1.460 | −2.433 |
| Co | 22.05 | 0.805 | 1.359 |
| Cu | 24.53 | −2.680 | 2.365 |
| Sr | 31.16 | −0.845 | 1.733 |

Adding f times each sum gives |F| = 152.0 electrons. The line's strength is |F|² times the number of equivalent reflections, 4, times the Lorentz and polarisation factor (1 + cos²2θ)/(sin²θ·cos θ) = 25.4. Neutrons have the same form without the factor 1 + cos²2θ.

#### Lines

From 2θ = 3.1° to 70°, 100 distinct reflections reach 1% of the strongest for X-rays or for neutrons. Reflections that overlap are listed apart.

| h k l | d (Å) | 2θ (°) | Equivalents | X-ray F (electrons) | X-ray strength (strongest = 100) | Neutron F (fm) | Neutron strength (strongest = 100) |
| --- | --- | --- | --- | --- | --- | --- | --- |
| 1 1 0 | 6.3767 | 13.88 | 4 | 18.3 | 7.6 | 8.5 | 15.2 |
| 1 1 −1 | 4.5880 | 19.33 | 4 | 14.9 | 2.6 | 3.4 | 1.2 |
| 2 0 0 | 4.4306 | 20.02 | 2 | 13.5 | 1.0 | 11.6 | 6.8 |
| 1 1 1 | 4.2801 | 20.74 | 4 | 7.0 | 0.5 | 4.3 | 1.7 |
| 0 2 1 | 3.6775 | 24.18 | 4 | 39.2 | 11.2 | 22.8 | 36.9 |
| 2 2 0 | 3.1884 | 27.96 | 4 | 40.7 | 8.9 | 14.5 | 11.3 |
| 0 0 2 | 3.0741 | 29.02 | 2 | 56.9 | 8.0 | 10.0 | 2.5 |
| 2 2 −1 | 2.9143 | 30.65 | 4 | 87.4 | 33.6 | 22.7 | 23.1 |
| 1 3 0 | 2.8927 | 30.89 | 4 | 152.0 | 100.0 | 38.5 | 65.8 |
| 1 1 −2 | 2.8475 | 31.39 | 4 | 71.4 | 21.3 | 26.8 | 30.9 |
| 3 1 0 | 2.8121 | 31.80 | 4 | 103.0 | 43.2 | 48.8 | 100.0 |
| 2 2 1 | 2.7534 | 32.49 | 4 | 69.3 | 18.6 | 31.0 | 38.7 |
| 1 1 2 | 2.6969 | 33.19 | 4 | 122.0 | 55.2 | 31.9 | 39.5 |
| 3 1 −1 | 2.6508 | 33.79 | 4 | 108.2 | 41.7 | 11.5 | 5.0 |
| 1 3 −1 | 2.6499 | 33.80 | 4 | 5.8 | 0.1 | 17.9 | 12.0 |
| 2 0 −2 | 2.6478 | 33.83 | 2 | 76.6 | 10.4 | 33.9 | 21.5 |
| 1 3 1 | 2.5861 | 34.66 | 4 | 30.7 | 3.2 | 7.8 | 2.2 |
| 0 2 2 | 2.5538 | 35.11 | 4 | 150.1 | 73.9 | 27.4 | 26.3 |
| 3 1 1 | 2.4730 | 36.30 | 4 | 124.6 | 47.3 | 28.4 | 26.6 |
| 2 0 2 | 2.4191 | 37.14 | 2 | 60.5 | 5.3 | 53.1 | 44.6 |
| 0 4 0 | 2.2949 | 39.23 | 2 | 42.7 | 2.3 | 6.5 | 0.6 |
| 2 2 −2 | 2.2940 | 39.24 | 4 | 35.0 | 3.1 | 14.4 | 5.9 |
| 4 0 0 | 2.2153 | 40.70 | 2 | 70.8 | 5.9 | 23.2 | 7.2 |
| 3 1 −2 | 2.1766 | 41.45 | 4 | 90.1 | 18.5 | 28.7 | 21.3 |
| 0 4 1 | 2.1498 | 41.99 | 4 | 10.3 | 0.2 | 8.1 | 1.6 |
| 1 3 −2 | 2.1407 | 42.18 | 4 | 66.8 | 9.8 | 22.1 | 12.2 |
| 2 2 2 | 2.1400 | 42.19 | 4 | 30.2 | 2.0 | 16.6 | 6.9 |
| 3 3 0 | 2.1256 | 42.49 | 4 | 78.6 | 13.3 | 12.4 | 3.8 |
| 1 3 2 | 2.0741 | 43.60 | 4 | 42.1 | 3.6 | 7.4 | 1.3 |
| 3 3 −1 | 2.0534 | 44.07 | 4 | 35.1 | 2.4 | 16.1 | 6.0 |
| 2 4 0 | 2.0381 | 44.41 | 4 | 56.8 | 6.3 | 26.5 | 16.1 |
| 4 2 0 | 1.9954 | 45.42 | 4 | 56.2 | 5.8 | 19.7 | 8.6 |
| 1 1 −3 | 1.9918 | 45.50 | 4 | 25.1 | 1.2 | 11.0 | 2.7 |
| 3 1 2 | 1.9862 | 45.64 | 4 | 69.4 | 8.8 | 26.5 | 15.4 |
| 3 3 1 | 1.9672 | 46.10 | 4 | 36.7 | 2.4 | 22.5 | 10.9 |
| 2 4 −1 | 1.9608 | 46.26 | 4 | 82.3 | 12.0 | 27.2 | 15.9 |
| 4 2 −1 | 1.9482 | 46.58 | 4 | 76.4 | 10.2 | 24.9 | 13.1 |
| 1 1 3 | 1.9128 | 47.49 | 4 | 8.8 | 0.1 | 14.4 | 4.2 |
| 2 4 1 | 1.9094 | 47.59 | 4 | 77.8 | 10.1 | 21.9 | 9.8 |
| 4 0 −2 | 1.8853 | 48.23 | 2 | 64.3 | 3.3 | 49.2 | 24.2 |
| 4 2 1 | 1.8514 | 49.17 | 4 | 79.0 | 9.6 | 24.0 | 11.1 |
| 0 4 2 | 1.8387 | 49.53 | 4 | 110.1 | 18.4 | 50.3 | 48.1 |
| 3 3 −2 | 1.8080 | 50.43 | 4 | 50.7 | 3.7 | 13.7 | 3.4 |
| 1 5 0 | 1.7979 | 50.74 | 4 | 11.7 | 0.2 | 33.6 | 20.6 |
| 2 2 −3 | 1.7811 | 51.25 | 4 | 81.7 | 9.4 | 32.9 | 19.5 |
| 4 2 −2 | 1.7442 | 52.42 | 4 | 41.9 | 2.3 | 14.9 | 3.9 |
| 5 1 0 | 1.7402 | 52.55 | 4 | 38.6 | 2.0 | 16.2 | 4.5 |
| 1 5 −1 | 1.7349 | 52.72 | 4 | 45.1 | 2.7 | 17.5 | 5.3 |
| 2 4 −2 | 1.7346 | 52.73 | 4 | 47.5 | 3.0 | 26.3 | 11.9 |
| 3 1 −3 | 1.7336 | 52.76 | 4 | 110.4 | 16.0 | 35.1 | 21.1 |
| 4 0 2 | 1.7205 | 53.20 | 2 | 64.2 | 2.7 | 28.8 | 7.0 |
| 5 1 −1 | 1.7175 | 53.29 | 4 | 25.9 | 0.9 | 17.8 | 5.3 |
| 1 3 −3 | 1.6978 | 53.96 | 4 | 12.8 | 0.2 | 13.3 | 2.9 |
| 3 3 2 | 1.6942 | 54.09 | 4 | 32.8 | 1.3 | 6.0 | 0.6 |
| 2 2 3 | 1.6720 | 54.87 | 4 | 57.0 | 3.9 | 27.8 | 12.4 |
| 2 4 2 | 1.6649 | 55.12 | 4 | 38.9 | 1.8 | 19.4 | 6.0 |
| 1 3 3 | 1.6478 | 55.74 | 4 | 23.1 | 0.6 | 17.2 | 4.7 |
| 5 1 1 | 1.6345 | 56.24 | 4 | 16.9 | 0.3 | 14.1 | 3.1 |
| 4 2 2 | 1.6111 | 57.13 | 4 | 66.8 | 4.9 | 18.1 | 4.9 |
| 4 4 0 | 1.5942 | 57.79 | 4 | 79.5 | 6.8 | 31.4 | 14.7 |
| 3 1 3 | 1.5884 | 58.02 | 4 | 89.2 | 8.4 | 18.7 | 5.2 |
| 5 1 −2 | 1.5798 | 58.37 | 4 | 55.1 | 3.2 | 20.3 | 6.0 |
| 4 4 −1 | 1.5699 | 58.77 | 4 | 81.6 | 6.9 | 30.3 | 13.3 |
| 1 5 −2 | 1.5655 | 58.95 | 4 | 75.2 | 5.8 | 27.1 | 10.6 |
| 3 5 0 | 1.5596 | 59.20 | 4 | 51.3 | 2.7 | 22.7 | 7.4 |
| 1 5 2 | 1.5387 | 60.08 | 4 | 131.0 | 16.8 | 62.7 | 55.1 |
| 0 0 4 | 1.5370 | 60.15 | 2 | 162.8 | 13.0 | 64.6 | 29.1 |
| 5 3 0 | 1.5339 | 60.29 | 4 | 50.8 | 2.5 | 11.8 | 1.9 |
| 3 5 −1 | 1.5304 | 60.44 | 4 | 66.3 | 4.3 | 23.2 | 7.5 |
| 0 6 0 | 1.5299 | 60.46 | 2 | 146.3 | 10.4 | 45.0 | 14.1 |
| 3 3 −3 | 1.5293 | 60.49 | 4 | 27.1 | 0.7 | 13.9 | 2.7 |
| 5 3 −1 | 1.5183 | 60.98 | 4 | 17.4 | 0.3 | 13.5 | 2.5 |
| 4 4 1 | 1.5178 | 61.00 | 4 | 79.9 | 6.1 | 30.8 | 13.0 |
| 2 0 −4 | 1.4974 | 61.92 | 2 | 78.0 | 2.8 | 58.8 | 23.1 |
| 4 2 −3 | 1.4960 | 61.98 | 4 | 69.6 | 4.4 | 42.2 | 23.7 |
| 3 5 1 | 1.4936 | 62.09 | 4 | 60.5 | 3.3 | 23.0 | 7.1 |
| 0 6 1 | 1.4846 | 62.51 | 4 | 6.2 | 0.0 | 9.5 | 1.2 |
| 2 4 −3 | 1.4784 | 62.80 | 4 | 63.7 | 3.6 | 13.4 | 2.4 |
| 6 0 0 | 1.4769 | 62.88 | 2 | 157.2 | 11.0 | 74.0 | 35.8 |
| 1 1 4 | 1.4712 | 63.15 | 4 | 49.7 | 2.2 | 38.8 | 19.6 |
| 5 3 1 | 1.4599 | 63.69 | 4 | 15.7 | 0.2 | 9.6 | 1.2 |
| 0 2 4 | 1.4574 | 63.82 | 4 | 40.9 | 1.4 | 22.2 | 6.3 |
| 4 4 −2 | 1.4571 | 63.83 | 4 | 36.0 | 1.1 | 23.5 | 7.1 |
| 5 1 2 | 1.4566 | 63.86 | 4 | 21.6 | 0.4 | 19.5 | 4.9 |
| 2 6 0 | 1.4463 | 64.36 | 4 | 12.7 | 0.1 | 15.4 | 3.0 |
| 2 2 −4 | 1.4238 | 65.51 | 4 | 49.0 | 1.9 | 17.7 | 3.9 |
| 5 3 −2 | 1.4206 | 65.67 | 4 | 48.5 | 1.9 | 19.8 | 4.8 |
| 3 5 −2 | 1.4204 | 65.68 | 4 | 89.6 | 6.5 | 55.3 | 37.6 |
| 2 6 −1 | 1.4179 | 65.81 | 4 | 45.5 | 1.7 | 18.6 | 4.2 |
| 2 4 3 | 1.4140 | 66.02 | 4 | 52.8 | 2.2 | 17.8 | 3.9 |
| 3 1 −4 | 1.4040 | 66.55 | 4 | 51.6 | 2.1 | 23.7 | 6.8 |
| 6 2 −1 | 1.3988 | 66.83 | 4 | 27.4 | 0.6 | 32.5 | 12.7 |
| 2 6 1 | 1.3981 | 66.87 | 4 | 35.4 | 1.0 | 10.3 | 1.3 |
| 4 4 2 | 1.3767 | 68.05 | 4 | 50.2 | 1.9 | 35.1 | 14.4 |
| 1 3 −4 | 1.3755 | 68.11 | 4 | 51.3 | 2.0 | 23.3 | 6.4 |
| 4 2 3 | 1.3714 | 68.34 | 4 | 77.8 | 4.5 | 39.5 | 18.1 |
| 0 6 2 | 1.3695 | 68.45 | 4 | 17.1 | 0.2 | 12.6 | 1.8 |
| 1 5 −3 | 1.3650 | 68.71 | 4 | 35.4 | 0.9 | 15.0 | 2.6 |
| 3 5 2 | 1.3630 | 68.82 | 4 | 64.3 | 3.0 | 42.0 | 20.4 |
| 2 2 4 | 1.3484 | 69.68 | 4 | 5.9 | 0.0 | 9.7 | 1.1 |

### Limits

Texture, absorption, anomalous scattering and diffuse scattering are left out. The thermal strain of S73 has less symmetry than DFT's Cc, and is averaged over that group. The part left out reaches 0.08% in one direction, against 1.11% for the whole strain, and would split some lines if it were real. The peaks' angles have no error bar, since the learned potential's relaxed structure is too far from DFT's for their lines to be compared. The neutron pattern is the nuclei's alone, with no magnetic lines. For these phonons DFT's structure of S73 was relaxed afresh in the learned potential, which changed it by 5.0% in volume and up to 0.32 Å in an atom's place. Only the thermal motion and expansion come from the result, which can differ from the search's structure too. As relaxed in the potential, S73 has only the symmetry P1 within the tolerance used, so tensors' entries that DFT's Cc forbids, and small differences between its equal sites, shouldn't be trusted. No separate long-range electric term is added to the phonons, so the splitting of longitudinal from transverse optical modes is missing at Γ and rough near it. Fluorescence from Co would raise the background at this wavelength (copper Kα₁).

## Local structure and the atoms' vibrations of polymorph S73

The phonons here are calculated in the learned interatomic potential that was used for the structure search.

Total scattering and X-ray absorption fine structure see distances between atoms, blurred by vibration. Neighbours tend to move together, so the blur is less than their separate motions would give. For two atoms joined by the unit vector d, the mean square relative displacement is σ² = d·U₁·d + d·U₂·d − 2⟨(d·u₁)(d·u₂)⟩, where U is an atom's own mean square displacement and the last term is summed over all the phonons with their phases.

### Polymorph S73

The phonons are the learned potential's, from a supercell of 2844 atoms and a mesh of 10×10×10 wave vectors. Distances are those of its static structure, with no thermal expansion.

#### Near contacts

Each row is a set of contacts that symmetry makes equal, in the first shell of its two elements. Two elements are listed if their shortest distance is within 1.25 times the larger of their nearest-neighbour distances. A shell ends at the widest gap in their distances that begins within 1.35 times the shortest. σ² is in Å². The last column is the share of the two atoms' separate motion at 300 K that their moving together removes.

| Pair | Length (Å) | In the primitive cell | σ² at 20 K | σ² at 100 K | σ² at 200 K | σ² at 300 K | σ² at 450 K | σ² at 600 K | Correlation |
| --- | --- | --- | --- | --- | --- | --- | --- | --- | --- |
| Co–O | 1.795 | 1 | 0.0022 | 0.0022 | 0.0023 | 0.0025 | 0.0031 | 0.0037 | 89% |
| Co–O | 1.796 | 1 | 0.0022 | 0.0022 | 0.0023 | 0.0025 | 0.0031 | 0.0037 | 89% |
| Co–O | 1.835 | 1 | 0.0024 | 0.0024 | 0.0025 | 0.0028 | 0.0035 | 0.0043 | 88% |
| Co–O | 1.835 | 1 | 0.0024 | 0.0024 | 0.0025 | 0.0028 | 0.0035 | 0.0043 | 88% |
| Co–O | 1.922 | 1 | 0.0026 | 0.0027 | 0.0030 | 0.0035 | 0.0045 | 0.0056 | 83% |
| Co–O | 1.922 | 1 | 0.0026 | 0.0027 | 0.0030 | 0.0035 | 0.0045 | 0.0056 | 83% |
| Co–O | 1.949 | 1 | 0.0029 | 0.0029 | 0.0032 | 0.0037 | 0.0048 | 0.0060 | 88% |
| Co–O | 1.949 | 1 | 0.0029 | 0.0029 | 0.0032 | 0.0037 | 0.0048 | 0.0060 | 88% |
| Cu–O | 1.816 | 1 | 0.0023 | 0.0023 | 0.0024 | 0.0027 | 0.0034 | 0.0041 | 89% |
| Cu–O | 1.816 | 1 | 0.0023 | 0.0023 | 0.0024 | 0.0027 | 0.0034 | 0.0041 | 89% |
| Cu–O | 1.827 | 1 | 0.0022 | 0.0023 | 0.0024 | 0.0027 | 0.0033 | 0.0041 | 91% |
| Cu–O | 1.827 | 1 | 0.0022 | 0.0023 | 0.0024 | 0.0027 | 0.0033 | 0.0041 | 91% |
| Cu–O | 1.828 | 1 | 0.0022 | 0.0023 | 0.0024 | 0.0027 | 0.0034 | 0.0041 | 91% |
| Cu–O | 1.828 | 1 | 0.0023 | 0.0023 | 0.0024 | 0.0027 | 0.0034 | 0.0041 | 91% |
| Cu–O | 1.841 | 1 | 0.0025 | 0.0025 | 0.0027 | 0.0030 | 0.0038 | 0.0046 | 88% |
| Cu–O | 1.841 | 1 | 0.0025 | 0.0025 | 0.0027 | 0.0030 | 0.0038 | 0.0046 | 88% |
| Cu–O | 1.842 | 1 | 0.0024 | 0.0024 | 0.0025 | 0.0029 | 0.0036 | 0.0044 | 88% |
| Cu–O | 1.842 | 1 | 0.0024 | 0.0024 | 0.0026 | 0.0029 | 0.0036 | 0.0044 | 88% |
| Cu–O | 1.856 | 1 | 0.0024 | 0.0025 | 0.0027 | 0.0031 | 0.0039 | 0.0049 | 87% |
| Cu–O | 1.857 | 1 | 0.0024 | 0.0025 | 0.0027 | 0.0031 | 0.0039 | 0.0049 | 87% |
| Sr–O | 2.451 | 1 | 0.0039 | 0.0044 | 0.0058 | 0.0077 | 0.0108 | 0.0140 | 78% |
| Sr–O | 2.451 | 1 | 0.0039 | 0.0044 | 0.0058 | 0.0077 | 0.0108 | 0.0140 | 78% |
| Sr–O | 2.454 | 1 | 0.0038 | 0.0042 | 0.0054 | 0.0070 | 0.0098 | 0.0127 | 81% |
| Sr–O | 2.454 | 1 | 0.0038 | 0.0041 | 0.0054 | 0.0070 | 0.0098 | 0.0127 | 81% |
| Sr–O | 2.514 | 1 | 0.0043 | 0.0048 | 0.0064 | 0.0084 | 0.0119 | 0.0155 | 66% |
| Sr–O | 2.514 | 1 | 0.0043 | 0.0048 | 0.0064 | 0.0084 | 0.0119 | 0.0155 | 66% |
| Sr–O | 2.515 | 1 | 0.0041 | 0.0047 | 0.0062 | 0.0083 | 0.0116 | 0.0151 | 66% |
| Sr–O | 2.516 | 1 | 0.0041 | 0.0047 | 0.0063 | 0.0083 | 0.0117 | 0.0152 | 65% |
| Sr–O | 2.517 | 1 | 0.0047 | 0.0053 | 0.0074 | 0.0100 | 0.0142 | 0.0185 | 74% |
| Sr–O | 2.518 | 1 | 0.0047 | 0.0053 | 0.0074 | 0.0100 | 0.0142 | 0.0186 | 74% |

Where a shell is narrow, a measurement sees its thermal σ² and the static variance of its lengths added together. By kind, and split at any gap of over 0.2 Å, these are:

| Pair | Contacts in the primitive cell | Mean length (Å) | Static variance (Å²) | Thermal σ² at 20 K (Å²) | At 300 K | Range of lengths (Å) | Range of σ² at 300 K |
| --- | --- | --- | --- | --- | --- | --- | --- |
| Co–O | 8 | 1.875 | 0.0039 | 0.0025 | 0.0032 | 1.795 to 1.949 | 0.0025 to 0.0037 |
| Cu–O | 12 | 1.835 | 0.0002 | 0.0023 | 0.0029 | 1.816 to 1.857 | 0.0027 to 0.0031 |
| Sr–O | 10 | 2.490 | 0.0010 | 0.0042 | 0.0083 | 2.451 to 2.518 | 0.0070 to 0.0100 |

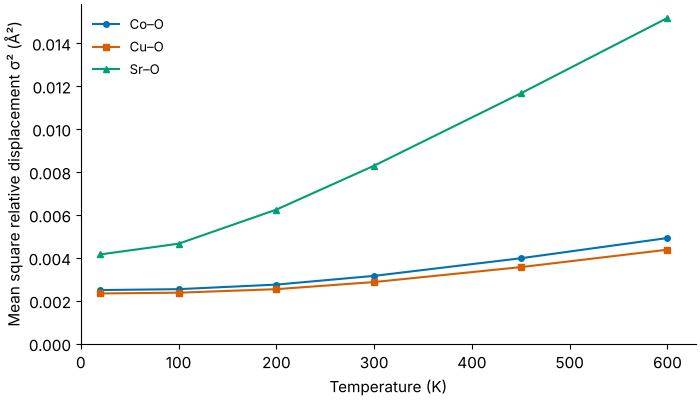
The mean σ² of each kind of near contact in S73. A stiff bond has a small value that rises slowly.

#### Pair distribution

Every pair within 13.5 Å adds a Gaussian of variance σ² at its distance. With ρᵢⱼ(r) the pairs of two elements per Å and per atom, each counted from both of its atoms, ρ the atoms per Å³ and w an element's weight, G(r) = Σ wᵢ·wⱼ·ρᵢⱼ(r)/(⟨w⟩²·r) − 4πr·ρ. Here ρ = 1/14.583. For X-rays w is taken as the atomic number, and for neutrons it is the natural element's scattering length in pymatgen's table. At 300 K, in 1/Å²:

| r (Å) | X-rays | neutrons |
| --- | --- | --- |
| 1.20 | −1.03 | −1.03 |
| 1.30 | −1.12 | −1.12 |
| 1.40 | −1.21 | −1.21 |
| 1.50 | −1.29 | −1.29 |
| 1.60 | −1.38 | −1.38 |
| 1.70 | −1.21 | −1.08 |
| 1.80 | 1.86 | 4.28 |
| 1.90 | 0.70 | 1.97 |
| 2.00 | −1.26 | −1.34 |
| 2.10 | −1.79 | −1.79 |
| 2.20 | −1.87 | −1.86 |
| 2.30 | −1.74 | −1.63 |
| 2.40 | −0.95 | −0.51 |
| 2.50 | −0.12 | 0.42 |
| 2.60 | −0.48 | −0.30 |
| 2.70 | −1.07 | −1.06 |
| 2.80 | −0.83 | −0.79 |
| 2.90 | −0.13 | −0.43 |
| 3.00 | 0.47 | −0.34 |
| 3.10 | 0.94 | 0.23 |
| 3.20 | 1.47 | 0.92 |
| 3.30 | 1.91 | 1.27 |
| 3.40 | 2.09 | 1.59 |
| 3.50 | 2.89 | 2.03 |
| 3.60 | 3.18 | 2.30 |
| 3.70 | 1.84 | 1.33 |
| 3.80 | 0.16 | −0.10 |
| 3.90 | −0.44 | −0.28 |
| 4.00 | −0.40 | −0.19 |
| 4.10 | −0.43 | −0.32 |
| 4.20 | −0.69 | −0.52 |
| 4.30 | −0.97 | −0.58 |
| 4.40 | −0.86 | −0.22 |
| 4.50 | −0.56 | 0.28 |
| 4.60 | −0.55 | 0.40 |
| 4.70 | −0.63 | 0.24 |
| 4.80 | −0.79 | −0.17 |
| 4.90 | −1.14 | −0.78 |
| 5.00 | −1.25 | −1.08 |
| 5.10 | −0.90 | −0.93 |
| 5.20 | −0.57 | −0.75 |
| 5.30 | −0.62 | −0.87 |
| 5.40 | −0.88 | −1.12 |
| 5.50 | −0.94 | −1.20 |
| 5.60 | −0.73 | −1.05 |
| 5.70 | −0.38 | −0.73 |
| 5.80 | −0.02 | −0.30 |
| 5.90 | 0.19 | 0.16 |
| 6.00 | 0.40 | 0.71 |
| 6.10 | 1.03 | 1.40 |
| 6.20 | 2.04 | 2.06 |
| 6.30 | 2.98 | 2.46 |
| 6.40 | 3.43 | 2.54 |
| 6.50 | 3.07 | 2.10 |
| 6.60 | 1.84 | 0.99 |
| 6.70 | 0.23 | −0.34 |
| 6.80 | −0.94 | −1.22 |
| 6.90 | −1.24 | −1.38 |
| 7.00 | −0.85 | −1.01 |
| 7.10 | −0.31 | −0.42 |
| 7.20 | −0.16 | 0.09 |
| 7.30 | −0.59 | 0.24 |
| 7.40 | −1.37 | −0.09 |
| 7.50 | −2.10 | −0.68 |
| 7.60 | −2.31 | −1.10 |
| 7.70 | −1.82 | −1.06 |
| 7.80 | −1.04 | −0.74 |
| 7.90 | −0.64 | −0.54 |
| 8.00 | −0.71 | −0.55 |

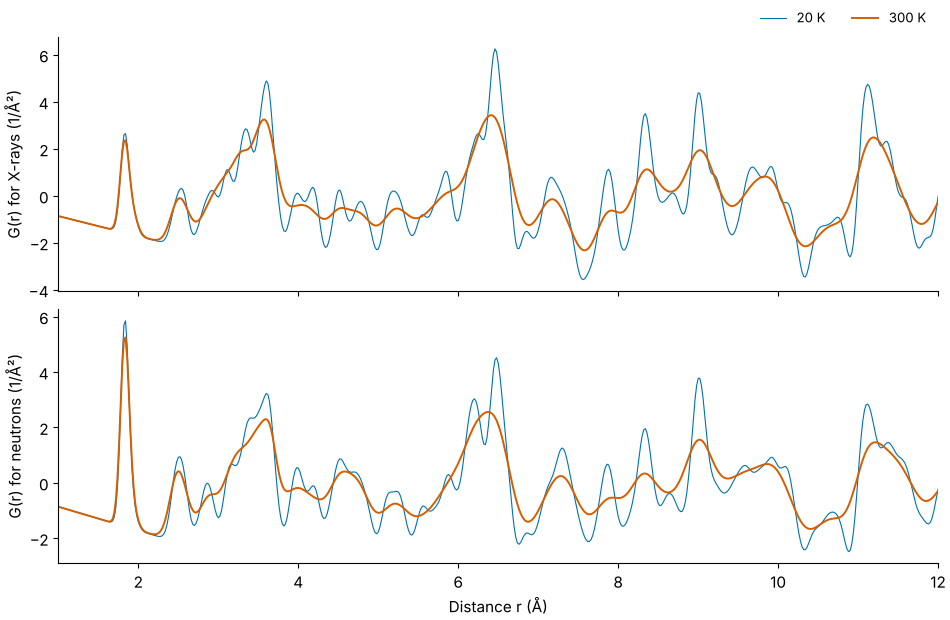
The reduced pair distribution function of S73 at 20 and 300 K, weighted for X-rays and for neutrons. The peaks' widths come from harmonic vibration alone, with no instrument's blur.

#### Kinetic energies and isotopes

An atom's kinetic energy K is half of its share of every mode's energy, and its mean force constant is its mass times its mean square angular frequency. K exceeds the classical 3kT/2 by an amount that, when hot, goes as the force constant over the mass, so among one element's sites the stiffest draws the heavy isotopes most. Modes too soft to count elsewhere are given their classical energy here. For a nominal isotope one unit heavier than the element's mean mass m, whether or not it has one, ln β = (K/kT − 3/2)/(m + 1), to first order in the mass. For the first site below at 300 K that is (55.978/25.852 − 1.5)/(16.00 + 1) = 39.14×10⁻³. Between two phases at equilibrium the difference of their 1000 ln β is the vibrational part of the fractionation, per thousand. In the heaviest elements the nucleus's size matters more.

| Element | Atoms | Nearest neighbour (Å) | K at 20 K (meV) | K at 300 K | K at 600 K | Force constant (N/m) | 1000 ln β at 300 K | At 600 K |
| --- | --- | --- | --- | --- | --- | --- | --- | --- |
| O | 1 | 1.827 | 44.503 | 55.978 | 86.899 | 245 | 39.14 | 10.63 |
| O | 1 | 1.795 | 37.523 | 52.853 | 85.254 | 202 | 32.03 | 8.76 |
| O | 1 | 1.827 | 44.502 | 55.975 | 86.897 | 244 | 39.13 | 10.63 |
| O | 1 | 1.835 | 39.704 | 52.840 | 85.110 | 197 | 32.00 | 8.59 |
| O | 1 | 1.796 | 37.510 | 52.844 | 85.248 | 202 | 32.01 | 8.75 |
| O | 1 | 1.842 | 41.774 | 54.531 | 86.120 | 224 | 35.85 | 9.74 |
| O | 1 | 1.835 | 39.707 | 52.839 | 85.109 | 197 | 32.00 | 8.59 |
| O | 1 | 1.842 | 41.760 | 54.525 | 86.117 | 224 | 35.83 | 9.74 |
| Co | 1 | 1.795 | 22.221 | 44.573 | 80.635 | 294 | 3.74 | 0.99 |
| Co | 1 | 1.796 | 22.227 | 44.575 | 80.636 | 294 | 3.74 | 0.99 |
| Cu | 1 | 1.827 | 15.341 | 42.119 | 79.341 | 184 | 2.00 | 0.53 |
| Cu | 1 | 1.816 | 15.121 | 42.069 | 79.310 | 181 | 1.97 | 0.53 |
| Cu | 1 | 1.816 | 15.121 | 42.069 | 79.310 | 181 | 1.97 | 0.53 |
| Cu | 1 | 1.841 | 14.916 | 41.856 | 79.185 | 168 | 1.84 | 0.49 |
| Cu | 1 | 1.827 | 15.343 | 42.119 | 79.341 | 184 | 2.00 | 0.53 |
| Cu | 1 | 1.841 | 14.918 | 41.857 | 79.185 | 168 | 1.85 | 0.49 |
| Sr | 1 | 2.451 | 12.097 | 40.342 | 78.349 | 111 | 0.68 | 0.17 |
| Sr | 1 | 2.451 | 12.092 | 40.341 | 78.348 | 111 | 0.68 | 0.17 |

### Limits

The motion is harmonic, so the peaks are symmetric. These values have no error bar of their own. For these phonons DFT's structure of S73 was relaxed afresh in the learned potential, which changed it by 5.0% in volume and up to 0.32 Å in an atom's place. The phonons are those of the result, which can differ from the search's structure too. As relaxed in the potential, S73 has only the symmetry P1 within the tolerance used, so tensors' entries that DFT's Cc forbids, and small differences between its equal sites, shouldn't be trusted. The potential has no spins, so magnetic order, its heat capacity and its coupling to the lattice are left out. No separate long-range electric term is added to the phonons, so the splitting of longitudinal from transverse optical modes is missing at Γ and rough near it.

## Carrier masses of SrCoCu3O4 (S73)

The bands are VASP's, in r²SCAN, with a Hubbard U where the polymorph has one.

The values are those of state S73, which stands for the polymorph.

### The bands

The cell, in Å, is the one relaxed in r²SCAN+rVV10, with 18 atoms. Tensors below are in its Cartesian frame, directions in square brackets are the nearest short multiples of its vectors, within 8°, and k-points are fractions of its reciprocal vectors.

```
    6.1586    -0.1822    -0.1789
   -0.1515     6.3749    -0.1363
   -0.1550    -0.0510     6.3789
```

The density was found in r²SCAN+U without spin–orbit coupling, in VASP, with plane waves to 500 eV on a 4×4×4 mesh. rVV10, which serves the forces, is left out. U − J is 4 eV on Co d, as fixed by matching half of HSE06's gap in this compound. The moments were started parallel, as in the lowest of the calculated orders, and the cell ended with 8.0 μB. That state is kept at every temperature. That parts the two spins' edges by 91 meV for holes and 799 meV for electrons. Once heat disorders the moments both spins would count alike, which can double a band's effective density of states and add up to (k/e) ln 2 to the size of its Seebeck coefficient.

VASP printed these iterations, with the energy, its change and the residuals:

```
       N       E                     dE             d eps       ncg     rms          rms(c)
DAV:   1     0.254534729058E+04    0.25453E+04   -0.85329E+04 24272   0.254E+03
DAV:   2     0.203836741051E+03   -0.23415E+04   -0.22440E+04 24328   0.914E+02
DAV:   3    -0.234138438376E+03   -0.43798E+03   -0.40922E+03 29592   0.428E+02
DAV:   4    -0.284926046508E+03   -0.50788E+02   -0.48719E+02 29616   0.148E+02
DAV:   5    -0.290253344305E+03   -0.53273E+01   -0.51522E+01 29328   0.481E+01
DAV:   6    -0.291031986337E+03   -0.77864E+00   -0.75839E+00 29704   0.181E+01    0.509E+01
DAV:   7    -0.199229514049E+03    0.91802E+02   -0.14108E+02 27184   0.313E+02    0.290E+01
DAV:   8    -0.199064873307E+03    0.16464E+00   -0.25295E+01 28376   0.613E+01    0.226E+01
DAV:   9    -0.199321192867E+03   -0.25632E+00   -0.61897E+00 27648   0.356E+01    0.147E+01
DAV:  10    -0.199626618335E+03   -0.30543E+00   -0.27657E+00 27704   0.239E+01    0.781E+00
DAV:  11    -0.199814672564E+03   -0.18805E+00   -0.64592E-01 27312   0.119E+01    0.393E+00
DAV:  12    -0.199885345188E+03   -0.70673E-01   -0.22018E-01 28672   0.710E+00    0.233E+00
DAV:  13    -0.199909756967E+03   -0.24412E-01   -0.39849E-02 28920   0.406E+00    0.121E+00
DAV:  14    -0.199918112422E+03   -0.83555E-02   -0.11185E-02 27368   0.221E+00    0.464E-01
DAV:  15    -0.199921110973E+03   -0.29986E-02   -0.51117E-03 29448   0.184E+00    0.230E-01
DAV:  16    -0.199922304218E+03   -0.11932E-02   -0.13559E-03 26392   0.808E-01    0.169E-01
DAV:  17    -0.199923240514E+03   -0.93630E-03   -0.45356E-04 20624   0.802E-01    0.117E-01
DAV:  18    -0.199923913713E+03   -0.67320E-03   -0.30386E-04 16456   0.667E-01    0.755E-02
DAV:  19    -0.199924278960E+03   -0.36525E-03   -0.37439E-04 17120   0.532E-01    0.493E-02
DAV:  20    -0.199924411169E+03   -0.13221E-03   -0.36377E-04 13728   0.280E-01    0.402E-02
DAV:  21    -0.199924516323E+03   -0.10515E-03   -0.71928E-05 11312   0.382E-01    0.318E-02
DAV:  22    -0.199924569258E+03   -0.52935E-04   -0.19833E-04 12808   0.200E-01    0.223E-02
DAV:  23    -0.199924603418E+03   -0.34160E-04   -0.90023E-05 11000   0.148E-01    0.151E-02
DAV:  24    -0.199924625692E+03   -0.22274E-04   -0.36652E-05  9648   0.140E-01    0.133E-02
DAV:  25    -0.199924640377E+03   -0.14685E-04   -0.63168E-05 10128   0.112E-01    0.124E-02
DAV:  26    -0.199924656514E+03   -0.16137E-04   -0.29808E-05  9832   0.144E-01    0.120E-02
DAV:  27    -0.199924672655E+03   -0.16141E-04   -0.16346E-05  9288   0.157E-01    0.103E-02
DAV:  28    -0.199924686437E+03   -0.13782E-04   -0.26657E-05  9336   0.164E-01    0.839E-03
DAV:  29    -0.199924697982E+03   -0.11545E-04   -0.55376E-05  9608   0.142E-01    0.658E-03
DAV:  30    -0.199924709309E+03   -0.11328E-04   -0.77458E-05 11080   0.124E-01    0.516E-03
DAV:  31    -0.199924719819E+03   -0.10509E-04   -0.75204E-05 11072   0.946E-02    0.420E-03
DAV:  32    -0.199924726882E+03   -0.70629E-05   -0.42794E-05 10224   0.120E-01    0.396E-03
DAV:  33    -0.199924732058E+03   -0.51761E-05   -0.27040E-05  9592   0.923E-02    0.342E-03
DAV:  34    -0.199924735082E+03   -0.30249E-05   -0.24131E-05  9536   0.149E-01
   1 F= -.19992474E+03 E0= -.19992474E+03  d E =-.506391E-43  mag=     8.0000
```

Transport needs the bands' slopes within a few kT of each edge, which a uniform mesh smooths over where a valley is narrow. So the levels were found on an 8×6×6 mesh. No band bends sharply enough near an edge to need a finer spacing there. The mesh has 148 distinct k-points. 22 valence and 8 conduction levels come within 1.2 eV of the edges, and BoltzTraP2 fitted each by a Fourier series that reaches 91 Å in real space. The density, the levels and the fit took 1802 s on 16 CPUs (AMD EPYC).

These are the levels in eV that VASP returned at those k-points, beginning with the nearest to either edge. V1 is the highest valence level and C1 the lowest conduction level.

| k | V3 | V2 | V1 | C1 | C2 | C3 |
| --- | --- | --- | --- | --- | --- | --- |
| (0, 0.5, 0.5) | 3.7575 | 3.7632 | 3.8483 | 4.6996 | 4.7227 | 5.2731 |
| (0.125, 0.5, 0.5) | 3.7466 | 3.7550 | 3.8335 | 4.7290 | 4.7366 | 5.2714 |
| (0.125, 0.5, 0.333) | 3.6825 | 3.7556 | 3.8129 | 4.7226 | 4.7949 | 5.2254 |
| (0.125, 0.333, 0.5) | 3.6821 | 3.7561 | 3.8137 | 4.7239 | 4.7931 | 5.2258 |
| (0, 0.333, 0.5) | 3.6768 | 3.7500 | 3.8241 | 4.7397 | 4.7643 | 5.2426 |
| (0, 0.5, 0.333) | 3.6774 | 3.7501 | 3.8241 | 4.7408 | 4.7630 | 5.2421 |
| (0.25, 0.5, 0.333) | 3.6719 | 3.7295 | 3.7751 | 4.7288 | 4.8466 | 5.2310 |
| (0.25, 0.333, 0.5) | 3.6721 | 3.7295 | 3.7751 | 4.7310 | 4.8443 | 5.2309 |
| (0.125, −0.333, 0.333) | 3.6241 | 3.7095 | 3.7942 | 4.7408 | 4.8173 | 5.2504 |
| (0, 0.333, −0.333) | 3.6389 | 3.7221 | 3.8039 | 4.7422 | 4.7919 | 5.2467 |
| (0.125, 0.333, −0.333) | 3.6248 | 3.7104 | 3.7957 | 4.7425 | 4.8146 | 5.2517 |
| (0.125, 0.333, 0.333) | 3.6696 | 3.7222 | 3.7286 | 4.7476 | 4.8190 | 5.1956 |
| (0.25, 0.5, 0.5) | 3.7105 | 3.7301 | 3.8007 | 4.7532 | 4.8059 | 5.2819 |
| (0.125, 0.5, −0.333) | 3.6456 | 3.7187 | 3.7979 | 4.7636 | 4.7870 | 5.2683 |
| (0.125, −0.333, 0.5) | 3.6451 | 3.7178 | 3.7970 | 4.7616 | 4.7899 | 5.2690 |
| (0.25, 0.333, 0.333) | 3.6464 | 3.6558 | 3.7057 | 4.7567 | 4.8416 | 5.1926 |
| (0.25, −0.333, 0.333) | 3.5897 | 3.6734 | 3.7569 | 4.7584 | 4.8592 | 5.2730 |
| (0.25, 0.333, −0.333) | 3.5897 | 3.6745 | 3.7580 | 4.7605 | 4.8559 | 5.2735 |
| (0.375, 0.5, 0.333) | 3.6273 | 3.6772 | 3.7242 | 4.7686 | 4.8896 | 5.2529 |
| (0, 0.333, 0.333) | 3.6596 | 3.7054 | 3.7597 | 4.7691 | 4.8205 | 5.2323 |
| (0.375, 0.333, 0.5) | 3.6282 | 3.6763 | 3.7228 | 4.7710 | 4.8879 | 5.2516 |
| (0.125, 0.5, 0.167) | 3.5718 | 3.7146 | 3.7524 | 4.7716 | 4.8345 | 5.1771 |
| (0.25, 0.5, 0.167) | 3.5437 | 3.7097 | 3.7167 | 4.7718 | 4.8648 | 5.1975 |
| (0.125, 0.167, 0.5) | 3.5698 | 3.7148 | 3.7539 | 4.7732 | 4.8332 | 5.1767 |
| (0.125, −0.333, 0.167) | 3.5600 | 3.6781 | 3.7489 | 4.7741 | 4.8687 | 5.1922 |
| (0.25, −0.333, 0.167) | 3.5064 | 3.6753 | 3.7396 | 4.7742 | 4.8997 | 5.2222 |
| (0.25, 0.167, 0.5) | 3.5424 | 3.7092 | 3.7173 | 4.7746 | 4.8627 | 5.1972 |
| (0.125, 0.167, −0.333) | 3.5595 | 3.6790 | 3.7507 | 4.7758 | 4.8671 | 5.1925 |
| (0.25, 0.167, −0.333) | 3.5063 | 3.6758 | 3.7403 | 4.7768 | 4.8973 | 5.2222 |
| (0, 0.5, 0) | 3.4753 | 3.6661 | 3.7248 | 4.7772 | 4.8635 | 5.1536 |
| (0, 0.5, 0.167) | 3.5500 | 3.7005 | 3.7562 | 4.7781 | 4.8375 | 5.1698 |
| (0, 0, 0.5) | 3.4734 | 3.6657 | 3.7263 | 4.7787 | 4.8642 | 5.1523 |
| (0, 0.167, 0.5) | 3.5483 | 3.7001 | 3.7570 | 4.7788 | 4.8379 | 5.1696 |
| (0.125, 0.333, 0.167) | 3.5655 | 3.6485 | 3.6818 | 4.7797 | 4.8334 | 5.1605 |
| (0, 0.333, 0.167) | 3.5269 | 3.6613 | 3.7020 | 4.7806 | 4.8721 | 5.1812 |
| (0.125, 0.167, 0.333) | 3.5632 | 3.6500 | 3.6819 | 4.7806 | 4.8332 | 5.1603 |
| (0.125, 0.333, −0.167) | 3.5355 | 3.6502 | 3.6835 | 4.7808 | 4.8606 | 5.2158 |
| (0.125, −0.167, 0.333) | 3.5333 | 3.6489 | 3.6821 | 4.7810 | 4.8623 | 5.2158 |
| (0, 0.167, 0.333) | 3.5250 | 3.6613 | 3.7030 | 4.7811 | 4.8725 | 5.1806 |
| (0.125, 0.333, 0) | 3.4770 | 3.6129 | 3.6393 | 4.7831 | 4.8706 | 5.1552 |
| (0, 0.333, −0.167) | 3.5645 | 3.6685 | 3.7214 | 4.7841 | 4.8469 | 5.1903 |
| (0.125, 0, 0.333) | 3.4729 | 3.6139 | 3.6384 | 4.7843 | 4.8715 | 5.1548 |
| (0, 0.167, −0.333) | 3.5637 | 3.6682 | 3.7222 | 4.7844 | 4.8477 | 5.1903 |
| (0, 0.167, 0.167) | 3.4777 | 3.6083 | 3.6338 | 4.7848 | 4.9079 | 5.1684 |
| (0, 0.333, 0) | 3.4944 | 3.6376 | 3.6829 | 4.7850 | 4.8810 | 5.1562 |
| (0.125, 0.5, 0) | 3.5011 | 3.6631 | 3.6981 | 4.7850 | 4.8696 | 5.1599 |
| (0, 0, 0.333) | 3.4933 | 3.6372 | 3.6846 | 4.7859 | 4.8820 | 5.1552 |
| (0.125, 0, 0.5) | 3.4983 | 3.6626 | 3.6996 | 4.7861 | 4.8703 | 5.1595 |
| (0.125, 0.5, −0.167) | 3.5067 | 3.6741 | 3.7090 | 4.7896 | 4.8619 | 5.1862 |
| (0.125, −0.167, 0.5) | 3.5047 | 3.6728 | 3.7087 | 4.7905 | 4.8628 | 5.1866 |
| (0.25, 0.5, −0.333) | 3.6013 | 3.6713 | 3.7553 | 4.8065 | 4.8284 | 5.2934 |
| (0.25, −0.333, 0.5) | 3.6013 | 3.6697 | 3.7543 | 4.8054 | 4.8311 | 5.2944 |
| (0.125, 0.167, 0.167) | 3.4947 | 3.5523 | 3.6268 | 4.7949 | 4.8537 | 5.1580 |
| (0.125, −0.333, 0) | 3.5193 | 3.6368 | 3.7189 | 4.7954 | 4.9062 | 5.1815 |
| (0.125, 0, −0.333) | 3.5180 | 3.6373 | 3.7205 | 4.7959 | 4.9069 | 5.1807 |
| (0.375, 0.5, 0.5) | 3.6569 | 3.7020 | 3.7521 | 4.7964 | 4.8533 | 5.3031 |
| (0.375, 0.333, 0.333) | 3.6078 | 3.6395 | 3.6478 | 4.7973 | 4.8852 | 5.2250 |
| (0.25, 0.333, −0.167) | 3.5050 | 3.6161 | 3.6341 | 4.7978 | 4.8817 | 5.2593 |
| (0.25, −0.167, 0.333) | 3.5024 | 3.6141 | 3.6319 | 4.7978 | 4.8839 | 5.2597 |
| (0.375, −0.333, 0.333) | 3.5877 | 3.6197 | 3.6895 | 4.8001 | 4.8789 | 5.3012 |
| (0.25, 0.333, 0.167) | 3.5705 | 3.5860 | 3.6660 | 4.8011 | 4.8382 | 5.1734 |
| (0, 0.167, 0) | 3.5064 | 3.6011 | 3.6201 | 4.8023 | 4.9238 | 5.1796 |
| (0.375, 0.333, −0.333) | 3.5880 | 3.6203 | 3.6897 | 4.8023 | 4.8761 | 5.2996 |
| (0, 0, 0.167) | 3.5063 | 3.6008 | 3.6213 | 4.8024 | 4.9245 | 5.1791 |
| (0.25, 0.167, 0.333) | 3.5690 | 3.5872 | 3.6654 | 4.8029 | 4.8372 | 5.1734 |
| (0.375, 0.5, 0.167) | 3.4938 | 3.6671 | 3.6802 | 4.8040 | 4.8971 | 5.2253 |
| (0.25, 0.333, 0) | 3.4912 | 3.5506 | 3.6212 | 4.8041 | 4.8788 | 5.1947 |
| (0.25, 0, 0.333) | 3.4879 | 3.5502 | 3.6194 | 4.8051 | 4.8801 | 5.1947 |
| (0.375, −0.333, 0.167) | 3.4576 | 3.6447 | 3.6881 | 4.8051 | 4.9099 | 5.2583 |
| (0.125, −0.167, 0.167) | 3.5335 | 3.6137 | 3.6584 | 4.8053 | 4.8975 | 5.2318 |
| (0.125, −0.167, −0.167) | 3.5002 | 3.5959 | 3.6892 | 4.8062 | 4.9524 | 5.2020 |
| (0.125, 0.167, −0.167) | 3.5343 | 3.6149 | 3.6601 | 4.8063 | 4.8958 | 5.2326 |
| (0.375, 0.167, 0.5) | 3.4934 | 3.6662 | 3.6786 | 4.8074 | 4.8959 | 5.2240 |
| (0.125, −0.167, 0) | 3.4997 | 3.6140 | 3.6698 | 4.8078 | 4.9465 | 5.1965 |
| (0.125, 0, −0.167) | 3.4997 | 3.6147 | 3.6711 | 4.8081 | 4.9466 | 5.1963 |
| (0.375, 0.167, −0.333) | 3.4577 | 3.6443 | 3.6874 | 4.8084 | 4.9077 | 5.2573 |
| (0.125, −0.333, −0.167) | 3.4949 | 3.6256 | 3.7010 | 4.8086 | 4.9080 | 5.2100 |
| (0.125, 0, 0.167) | 3.4778 | 3.5765 | 3.5963 | 4.8087 | 4.8960 | 5.1937 |
| (0.125, −0.167, −0.333) | 3.4935 | 3.6252 | 3.7018 | 4.8088 | 4.9087 | 5.2100 |
| (0.125, 0.167, 0) | 3.4794 | 3.5768 | 3.5969 | 4.8089 | 4.8948 | 5.1941 |
| (0.25, −0.167, 0.167) | 3.4861 | 3.5976 | 3.6415 | 4.8098 | 4.9104 | 5.2664 |
| (0.25, 0.5, 0) | 3.4843 | 3.6482 | 3.6636 | 4.8099 | 4.8850 | 5.1954 |
| (0.125, −0.333, −0.333) | 3.6210 | 3.6564 | 3.7341 | 4.8103 | 4.8382 | 5.2517 |
| (0, 0.167, −0.167) | 3.5493 | 3.6173 | 3.6494 | 4.8104 | 4.8890 | 5.2195 |
| (0.25, 0, 0.5) | 3.4824 | 3.6489 | 3.6619 | 4.8109 | 4.8863 | 5.1950 |
| (0, 0, 0) | 3.4916 | 3.6010 | 3.6020 | 4.8110 | 4.9524 | 5.2022 |
| (0.25, 0.167, −0.167) | 3.4873 | 3.5990 | 3.6429 | 4.8116 | 4.9078 | 5.2669 |
| (0.125, 0, 0) | 3.4853 | 3.6002 | 3.6111 | 4.8171 | 4.9420 | 5.2164 |
| (0.25, −0.333, 0) | 3.4634 | 3.6556 | 3.7152 | 4.8179 | 4.9245 | 5.2149 |
| (0.25, 0, −0.333) | 3.4625 | 3.6554 | 3.7158 | 4.8188 | 4.9249 | 5.2141 |
| (0.5, 0.5, 0.333) | 3.5752 | 3.6279 | 3.6969 | 4.8218 | 4.8926 | 5.2798 |
| (0.5, 0.333, 0.5) | 3.5757 | 3.6260 | 3.6953 | 4.8241 | 4.8919 | 5.2779 |
| (0.25, 0.5, −0.167) | 3.4769 | 3.6440 | 3.6472 | 4.8249 | 4.8811 | 5.2300 |
| (0.25, −0.167, 0.5) | 3.4750 | 3.6431 | 3.6449 | 4.8259 | 4.8828 | 5.2300 |
| (0.25, 0, 0.167) | 3.4750 | 3.5268 | 3.5628 | 4.8271 | 4.8893 | 5.2382 |
| (0.25, 0.167, 0) | 3.4782 | 3.5292 | 3.5634 | 4.8277 | 4.8876 | 5.2384 |
| (0.25, 0.167, 0.167) | 3.5222 | 3.5403 | 3.5940 | 4.8291 | 4.8418 | 5.1853 |
| (0.25, −0.167, 0) | 3.4298 | 3.6278 | 3.6824 | 4.8320 | 4.9472 | 5.2346 |
| (0.375, 0.5, −0.333) | 3.5682 | 3.6275 | 3.7157 | 4.8469 | 4.8580 | 5.3083 |
| (0.25, 0, −0.167) | 3.4296 | 3.6284 | 3.6830 | 4.8328 | 4.9466 | 5.2345 |
| (0.375, −0.333, 0.5) | 3.5691 | 3.6251 | 3.7146 | 4.8482 | 4.8585 | 5.3076 |
| (0.375, 0.333, −0.167) | 3.4834 | 3.5923 | 3.5989 | 4.8354 | 4.8844 | 5.3082 |
| (0.375, −0.167, 0.333) | 3.4820 | 3.5898 | 3.5967 | 4.8356 | 4.8866 | 5.3080 |
| (0.375, −0.167, 0.167) | 3.4775 | 3.5617 | 3.5828 | 4.8378 | 4.9079 | 5.3125 |
| (0.25, 0, 0) | 3.4371 | 3.5891 | 3.5969 | 4.8395 | 4.9253 | 5.2539 |
| (0.375, 0.167, −0.167) | 3.4789 | 3.5624 | 3.5836 | 4.8402 | 4.9048 | 5.3123 |
| (0.5, 0.5, 0.5) | 3.6152 | 3.7055 | 3.7077 | 4.8404 | 4.8458 | 5.3342 |
| (0.375, 0.333, 0.167) | 3.5371 | 3.5797 | 3.6363 | 4.8421 | 4.8728 | 5.2180 |
| (0.25, −0.167, −0.167) | 3.4165 | 3.6228 | 3.7044 | 4.8521 | 4.9558 | 5.2346 |
| (0.375, 0.167, 0.333) | 3.5369 | 3.5793 | 3.6347 | 4.8443 | 4.8721 | 5.2178 |
| (0.375, 0.333, 0) | 3.4601 | 3.5717 | 3.6165 | 4.8451 | 4.8893 | 5.2527 |
| (0.375, 0, 0.333) | 3.4584 | 3.5705 | 3.6141 | 4.8458 | 4.8913 | 5.2524 |
| (0.375, 0.5, 0) | 3.4416 | 3.6089 | 3.6584 | 4.8480 | 4.8975 | 5.2295 |
| (0.5, 0.333, −0.167) | 3.4604 | 3.6064 | 3.6265 | 4.8485 | 4.8852 | 5.3055 |
| (0.5, 0.333, −0.333) | 3.5717 | 3.6188 | 3.6203 | 4.8489 | 4.8531 | 5.3494 |
| (0.375, 0, 0.5) | 3.4404 | 3.6082 | 3.6559 | 4.8494 | 4.8996 | 5.2279 |
| (0.5, 0.333, 0.333) | 3.5819 | 3.5844 | 3.6283 | 4.8495 | 4.9194 | 5.2600 |
| (0.375, −0.333, 0) | 3.4066 | 3.6488 | 3.6775 | 4.8511 | 4.9267 | 5.2403 |
| (0.5, 0.5, 0.167) | 3.4607 | 3.6244 | 3.6450 | 4.8518 | 4.9022 | 5.2407 |
| (0.5, 0.167, −0.333) | 3.4601 | 3.6047 | 3.6248 | 4.8527 | 4.8831 | 5.3037 |
| (0.375, 0, −0.333) | 3.4053 | 3.6478 | 3.6768 | 4.8530 | 4.9270 | 5.2390 |
| (0.25, −0.333, −0.167) | 3.4682 | 3.6204 | 3.6719 | 4.8551 | 4.9198 | 5.2449 |
| (0.25, −0.167, −0.333) | 3.4670 | 3.6195 | 3.6722 | 4.8551 | 4.9212 | 5.2440 |
| (0.5, 0.167, 0.5) | 3.4604 | 3.6226 | 3.6425 | 4.8554 | 4.9022 | 5.2385 |
| (0.375, 0, 0.167) | 3.4897 | 3.5393 | 3.5492 | 4.8591 | 4.8967 | 5.2953 |
| (0.25, −0.333, −0.333) | 3.5756 | 3.6156 | 3.6821 | 4.8598 | 4.8659 | 5.2872 |
| (0.375, 0.167, 0) | 3.4915 | 3.5400 | 3.5503 | 4.8604 | 4.8945 | 5.2955 |
| (0.375, 0.167, 0.167) | 3.5253 | 3.5748 | 3.5781 | 4.8648 | 4.8745 | 5.2425 |
| (0.375, −0.167, 0) | 3.3891 | 3.6112 | 3.6519 | 4.8655 | 4.9345 | 5.2834 |
| (0.375, 0, −0.167) | 3.3887 | 3.6113 | 3.6517 | 4.8671 | 4.9331 | 5.2831 |
| (0.375, −0.167, −0.167) | 3.3903 | 3.6201 | 3.6795 | 4.8924 | 4.9444 | 5.2648 |
| (0.375, 0.5, −0.167) | 3.4592 | 3.6121 | 3.6325 | 4.8691 | 4.8841 | 5.2614 |
| (0.375, −0.167, 0.5) | 3.4584 | 3.6105 | 3.6296 | 4.8704 | 4.8863 | 5.2592 |
| (0.375, 0, 0) | 3.4592 | 3.5472 | 3.5564 | 4.8736 | 4.9143 | 5.3055 |
| (0.5, 0.333, 0) | 3.4151 | 3.6244 | 3.6293 | 4.8753 | 4.9000 | 5.2699 |
| (0.5, 0.167, −0.167) | 3.5163 | 3.5173 | 3.5174 | 4.8765 | 4.8800 | 5.3704 |
| (0.5, 0, 0.333) | 3.4136 | 3.6230 | 3.6275 | 4.8776 | 4.9004 | 5.2683 |
| (0.375, −0.333, −0.333) | 3.5545 | 3.5874 | 3.6432 | 4.8782 | 4.9060 | 5.2860 |
| (0.5, 0.5, 0) | 3.4200 | 3.5947 | 3.6534 | 4.8805 | 4.8890 | 5.2294 |
| (0.5, 0, 0.5) | 3.4189 | 3.5932 | 3.6506 | 4.8811 | 4.8925 | 5.2274 |
| (0.5, 0.167, 0) | 3.4420 | 3.5763 | 3.6024 | 4.8844 | 4.9077 | 5.3410 |
| (0.5, 0, 0.167) | 3.4414 | 3.5758 | 3.6017 | 4.8858 | 4.9071 | 5.3393 |
| (0.5, 0.333, 0.167) | 3.4855 | 3.6012 | 3.6178 | 4.8905 | 4.9030 | 5.2518 |
| (0.5, 0.167, 0.333) | 3.4854 | 3.6004 | 3.6161 | 4.8923 | 4.9034 | 5.2503 |
| (0.5, 0.167, 0.167) | 3.4496 | 3.6008 | 3.6328 | 4.8936 | 4.9172 | 5.3056 |
| (0.375, −0.167, −0.333) | 3.4537 | 3.6151 | 3.6351 | 4.8961 | 4.9223 | 5.2468 |
| (0.375, −0.333, −0.167) | 3.4543 | 3.6165 | 3.6354 | 4.8962 | 4.9202 | 5.2485 |
| (0.5, 0, 0) | 3.4961 | 3.5076 | 3.5089 | 4.8991 | 4.9026 | 5.3674 |

BoltzTraP2 returned 3.8487 eV for the valence band's top and 4.6998 eV for the conduction band's bottom. Their difference is a gap of 0.851 eV, against 0.376 eV in the run that relaxed the cell, which had rVV10 and other settings, and no Hubbard term. The gap is left as it is, with no hybrid's correction.

A series can swing between its points, so 28 further k-points beside the edges were calculated and kept out of the fit:

| k | V1 calculated | V1 fitted | C1 calculated | C1 fitted |
| --- | --- | --- | --- | --- |
| (−0.005, 0.338, 0.488) | 3.8224 | 3.8227 | 4.7411 | 4.7407 |
| (0.014, 0.307, 0.491) | 3.8135 | 3.8139 | 4.7469 | 4.7467 |
| (−0.035, 0.317, −0.468) | 3.8184 | 3.8176 | 4.7434 | 4.7447 |
| (0.028, 0.265, −0.441) | 3.8039 | 3.8043 | 4.7509 | 4.7521 |
| (−0.005, −0.495, 0.322) | 3.8204 | 3.8204 | 4.7444 | 4.7447 |
| (0.014, 0.474, 0.325) | 3.8144 | 3.8154 | 4.7454 | 4.7445 |
| (−0.035, 0.484, 0.365) | 3.8269 | 3.8270 | 4.7380 | 4.7395 |
| (0.028, 0.432, 0.392) | 3.8177 | 3.8225 | 4.7349 | 4.7282 |
| (−0.005, −0.495, 0.488) | 3.8484 | 3.8483 | 4.7000 | 4.7001 |
| (0.014, 0.474, 0.491) | 3.8469 | 3.8474 | 4.7027 | 4.7016 |
| (−0.035, 0.484, −0.468) | 3.8480 | 3.8472 | 4.7048 | 4.7045 |
| (0.028, 0.432, −0.441) | 3.8516 | 3.8473 | 4.7101 | 4.7115 |
| (0.12, 0.338, 0.488) | 3.8120 | 3.8122 | 4.7243 | 4.7237 |
| (0.139, 0.307, 0.491) | 3.7997 | 3.7992 | 4.7289 | 4.7298 |
| (0.09, 0.317, −0.468) | 3.8223 | 3.8222 | 4.7290 | 4.7301 |
| (0.153, 0.265, −0.441) | 3.7990 | 3.7999 | 4.7362 | 4.7401 |
| (0.12, −0.495, 0.322) | 3.8121 | 3.8122 | 4.7250 | 4.7255 |
| (0.139, 0.474, 0.325) | 3.7966 | 3.7962 | 4.7254 | 4.7252 |
| (0.09, 0.484, 0.365) | 3.8222 | 3.8234 | 4.7222 | 4.7201 |
| (0.153, 0.432, 0.392) | 3.7875 | 3.7938 | 4.7189 | 4.7181 |
| (0.12, −0.495, 0.488) | 3.8345 | 3.8347 | 4.7261 | 4.7262 |
| (0.139, 0.474, 0.491) | 3.8280 | 3.8299 | 4.7244 | 4.7258 |
| (0.09, 0.484, −0.468) | 3.8416 | 3.8404 | 4.7194 | 4.7214 |
| (0.153, 0.432, −0.441) | 3.8303 | 3.8285 | 4.7287 | 4.7305 |
| (0.245, −0.495, 0.322) | 3.7760 | 3.7757 | 4.7290 | 4.7292 |
| (0.264, 0.474, 0.325) | 3.7555 | 3.7533 | 4.7339 | 4.7333 |
| (0.215, 0.484, 0.365) | 3.7882 | 3.7891 | 4.7214 | 4.7216 |
| (0.278, 0.432, 0.392) | 3.7411 | 3.7498 | 4.7337 | 4.7328 |

Over all the bands, weighted by how near each level is to its edge, the root mean square miss is 2.0 meV. The series doesn't overshoot the calculated edges.

### Valleys and band edges

A valley is a minimum of a band's distance from the gap. Minima with a barrier of under 15 meV between them count as one valley, which is placed at a point of symmetry if it holds one, and its depth is that of its lowest point. These lie within 0.3 eV of their edge. Copies are those that symmetry makes, less any that are joined in that way, and more copies or bands hold more carriers at the same energy. Each band here holds one electron to a cell, since the two spins are counted apart.

| Carriers | k | Depth (eV) | Copies | Bands |
| --- | --- | --- | --- | --- |
| holes | (0, 0.5, 0.5) | 0.000 | 1 | 1 |
| holes | (0, 0.5, 0.5) | 0.085 | 1 | 3 |
| electrons | (0, 0.5, 0.5) | 0.000 | 1 | 1 |
| electrons | (0, 0.5, 0.5) | 0.023 | 1 | 1 |

The highest valence band is 0.35 eV wide among the calculated points, and the lowest conduction band 0.20 eV.

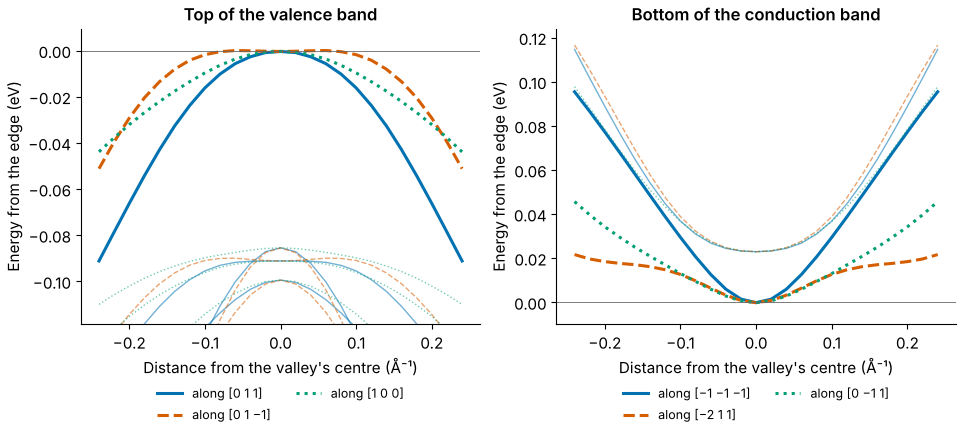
The interpolated bands of SrCoCu3O4 (S73) near each edge, in r²SCAN+U, along the three principal axes of that side's conductivity. Thick lines are the band at the edge, and thin ones any of the next three that come into view. The two panels have their own scales.

The band at the holes' edge, in eV from that edge, through k = (0, 0.5, 0.5):

| Distance (Å⁻¹) | Along [0 1 1] | Along [0 1 −1] | Along [1 0 0] |
| --- | --- | --- | --- |
| −0.24 | −0.0912 | −0.0512 | −0.0439 |
| −0.22 | −0.0787 | −0.0396 | −0.0378 |
| −0.20 | −0.0663 | −0.0293 | −0.0321 |
| −0.18 | −0.0543 | −0.0205 | −0.0269 |
| −0.16 | −0.0430 | −0.0135 | −0.0221 |
| −0.14 | −0.0327 | −0.0081 | −0.0176 |
| −0.12 | −0.0238 | −0.0042 | −0.0135 |
| −0.10 | −0.0162 | −0.0018 | −0.0097 |
| −0.08 | −0.0102 | −0.0005 | −0.0064 |
| −0.06 | −0.0057 | 0.0000 | −0.0037 |
| −0.04 | −0.0027 | −0.0001 | −0.0018 |
| −0.02 | −0.0009 | −0.0003 | −0.0007 |
| 0.00 | −0.0004 | −0.0004 | −0.0004 |
| 0.02 | −0.0009 | −0.0003 | −0.0007 |
| 0.04 | −0.0027 | −0.0001 | −0.0018 |
| 0.06 | −0.0057 | 0.0000 | −0.0037 |
| 0.08 | −0.0102 | −0.0005 | −0.0064 |
| 0.10 | −0.0162 | −0.0018 | −0.0097 |
| 0.12 | −0.0238 | −0.0042 | −0.0135 |
| 0.14 | −0.0327 | −0.0081 | −0.0176 |
| 0.16 | −0.0430 | −0.0135 | −0.0221 |
| 0.18 | −0.0543 | −0.0205 | −0.0269 |
| 0.20 | −0.0663 | −0.0293 | −0.0321 |
| 0.22 | −0.0787 | −0.0396 | −0.0378 |
| 0.24 | −0.0912 | −0.0512 | −0.0439 |

Its rise is its mean move away from the gap at ±0.04 Å⁻¹, and a parabola has m/mₑ = 3.81 eV Å² × k² over that rise. These masses are the fitted series' at this one point, and the next section's average over all the warm carriers. A rise that is smaller than the fit's miss of 2.0 meV gives only a rough one.

| Along | Rise (meV) | Mass (mₑ) |
| --- | --- | --- |
| [0 1 1] | 2.30 | 2.7 |
| [0 1 −1] | −0.30 | bends towards the gap |
| [1 0 0] | 1.40 | 4.4 |

The band at the electrons' edge, in eV from that edge, through k = (0, 0.5, 0.5):

| Distance (Å⁻¹) | Along [−1 −1 −1] | Along [−2 1 1] | Along [0 −1 1] |
| --- | --- | --- | --- |
| −0.24 | 0.0954 | 0.0216 | 0.0456 |
| −0.22 | 0.0865 | 0.0196 | 0.0396 |
| −0.20 | 0.0772 | 0.0184 | 0.0342 |
| −0.18 | 0.0677 | 0.0176 | 0.0294 |
| −0.16 | 0.0580 | 0.0170 | 0.0249 |
| −0.14 | 0.0483 | 0.0161 | 0.0208 |
| −0.12 | 0.0387 | 0.0147 | 0.0169 |
| −0.10 | 0.0294 | 0.0126 | 0.0130 |
| −0.08 | 0.0206 | 0.0097 | 0.0094 |
| −0.06 | 0.0126 | 0.0064 | 0.0059 |
| −0.04 | 0.0059 | 0.0032 | 0.0028 |
| −0.02 | 0.0014 | 0.0008 | 0.0006 |
| 0.00 | −0.0002 | −0.0002 | −0.0002 |
| 0.02 | 0.0014 | 0.0008 | 0.0006 |
| 0.04 | 0.0059 | 0.0032 | 0.0028 |
| 0.06 | 0.0126 | 0.0064 | 0.0059 |
| 0.08 | 0.0206 | 0.0097 | 0.0094 |
| 0.10 | 0.0294 | 0.0126 | 0.0130 |
| 0.12 | 0.0387 | 0.0147 | 0.0169 |
| 0.14 | 0.0483 | 0.0161 | 0.0208 |
| 0.16 | 0.0580 | 0.0170 | 0.0249 |
| 0.18 | 0.0677 | 0.0176 | 0.0294 |
| 0.20 | 0.0772 | 0.0184 | 0.0342 |
| 0.22 | 0.0865 | 0.0196 | 0.0396 |
| 0.24 | 0.0954 | 0.0216 | 0.0456 |

Its rises and masses are found in the same way.

| Along | Rise (meV) | Mass (mₑ) |
| --- | --- | --- |
| [−1 −1 −1] | 6.10 | 1.0 |
| [−2 1 1] | 3.40 | 1.8 |
| [0 −1 1] | 3.00 | 2.0 |

### Effective masses

The mass that counts for conduction averages over every valley and band that the carriers occupy. With one time τ between collisions, σ = ne²τ/m, so the calculated σ/τ and n give the tensor 1/m without any knowledge of τ.

For holes at 300 K, BoltzTraP2 returned these densities and conductivities, with σ/τ in 10¹⁶ S/(m s):

| Fermi level into the band (eV) | Holes per cm³ | xx | xy | xz | yy | yz | zz |
| --- | --- | --- | --- | --- | --- | --- | --- |
| −0.240 | 1.11×10¹⁶ | 0.0067 | 0.0003 | 0.0002 | 0.0105 | 0.0029 | 0.0105 |
| −0.220 | 2.41×10¹⁶ | 0.0146 | 0.0006 | 0.0004 | 0.0228 | 0.0063 | 0.0228 |
| −0.200 | 5.23×10¹⁶ | 0.0317 | 0.0014 | 0.0008 | 0.0495 | 0.0137 | 0.0495 |
| −0.180 | 1.13×10¹⁷ | 0.0687 | 0.0030 | 0.0018 | 0.1072 | 0.0298 | 0.1073 |
| −0.160 | 2.46×10¹⁷ | 0.1489 | 0.0064 | 0.0039 | 0.2324 | 0.0645 | 0.2324 |
| −0.140 | 5.32×10¹⁷ | 0.3224 | 0.0139 | 0.0085 | 0.5032 | 0.1396 | 0.5033 |
| −0.120 | 1.15×10¹⁸ | 0.6975 | 0.0300 | 0.0184 | 1.0888 | 0.3020 | 1.0890 |
| −0.100 | 2.49×10¹⁸ | 1.5058 | 0.0646 | 0.0396 | 2.3509 | 0.6514 | 2.3512 |
| −0.080 | 5.34×10¹⁸ | 3.2359 | 0.1380 | 0.0846 | 5.0529 | 1.3978 | 5.0537 |
| −0.060 | 1.14×10¹⁹ | 6.8876 | 0.2908 | 0.1780 | 10.7594 | 2.9659 | 10.7608 |
| −0.040 | 2.38×10¹⁹ | 14.3859 | 0.5946 | 0.3631 | 22.4879 | 6.1548 | 22.4901 |
| −0.020 | 4.82×10¹⁹ | 29.0420 | 1.1503 | 0.6986 | 45.4268 | 12.2683 | 45.4279 |
| 0.000 | 9.28×10¹⁹ | 55.6079 | 2.0350 | 1.2196 | 86.9163 | 22.9539 | 86.9036 |

Between those rows, the 1.0×10¹⁷ holes per cm³ of a net doping of 10¹⁷ have this σ/τ, in the same unit:

```
    0.060584     0.002608     0.001599
    0.002608     0.094565     0.026242
    0.001599     0.026242     0.094579
```

Dividing by ne²/mₑ = 0.2818, also in that unit, gives 1/m in 1/mₑ:

```
    0.21500     0.00925     0.00567
    0.00925     0.33558     0.09312
    0.00567     0.09312     0.33563
```

Its principal masses are 2.3 along [0 1 1], 4.1 along [0 −1 1] and 4.7 along [1 0 0]. The conductivity mass of grains side by side is their harmonic mean, 3.39 mₑ. The Fermi level lies 0.183 eV from the edge, inside the gap, where one parabolic band of free electrons would hold 2.09×10¹⁶ per cm³. The density-of-states mass is therefore (1.00×10¹⁷/2.09×10¹⁶)^(2/3) = 2.84 mₑ.

With four different tenths of the k-points left out of the fit, though never the two at the edges, the conductivity mass is 3.363, 3.382, 3.402 and 3.412. Its largest change, 0.027 mₑ, is taken as the error from the sampling.

For electrons at 300 K, BoltzTraP2 returned these densities and conductivities, with σ/τ in 10¹⁶ S/(m s):

| Fermi level into the band (eV) | Electrons per cm³ | xx | xy | xz | yy | yz | zz |
| --- | --- | --- | --- | --- | --- | --- | --- |
| −0.251 | 1.21×10¹⁶ | 0.0058 | 0.0011 | 0.0012 | 0.0058 | 0.0020 | 0.0058 |
| −0.231 | 2.62×10¹⁶ | 0.0125 | 0.0025 | 0.0026 | 0.0126 | 0.0044 | 0.0125 |
| −0.211 | 5.68×10¹⁶ | 0.0272 | 0.0054 | 0.0057 | 0.0274 | 0.0095 | 0.0271 |
| −0.191 | 1.23×10¹⁷ | 0.0589 | 0.0116 | 0.0124 | 0.0594 | 0.0205 | 0.0588 |
| −0.171 | 2.67×10¹⁷ | 0.1277 | 0.0252 | 0.0269 | 0.1287 | 0.0445 | 0.1275 |
| −0.151 | 5.78×10¹⁷ | 0.2767 | 0.0545 | 0.0582 | 0.2789 | 0.0964 | 0.2763 |
| −0.131 | 1.25×10¹⁸ | 0.5992 | 0.1180 | 0.1259 | 0.6038 | 0.2088 | 0.5982 |
| −0.111 | 2.71×10¹⁸ | 1.2966 | 0.2549 | 0.2719 | 1.3058 | 0.4514 | 1.2935 |
| −0.091 | 5.86×10¹⁸ | 2.7996 | 0.5481 | 0.5845 | 2.8162 | 0.9726 | 2.7895 |
| −0.071 | 1.26×10¹⁹ | 6.0186 | 1.1678 | 1.2449 | 6.0390 | 2.0816 | 5.9807 |
| −0.051 | 2.69×10¹⁹ | 12.8223 | 2.4413 | 2.6006 | 12.7961 | 4.3929 | 12.6680 |
| −0.031 | 5.67×10¹⁹ | 26.8345 | 4.9140 | 5.2268 | 26.4767 | 9.0139 | 26.1932 |

Between those rows, the 1.0×10¹⁷ electrons per cm³ of a net doping of 10¹⁷ have this σ/τ, in the same unit:

```
    0.047873     0.009444     0.010075
    0.009444     0.048260     0.016694
    0.010075     0.016694     0.047810
```

Dividing by ne²/mₑ = 0.2818, also in that unit, gives 1/m in 1/mₑ:

```
    0.16989     0.03352     0.03575
    0.03352     0.17126     0.05924
    0.03575     0.05924     0.16966
```

Its principal masses are 3.9 along [1 1 1], 7.0 along [2 −1 −1] and 9.0 along [0 −1 1]. The conductivity mass of grains side by side is their harmonic mean, 5.87 mₑ. The Fermi level lies 0.196 eV from the edge, inside the gap, where one parabolic band of free electrons would hold 1.26×10¹⁶ per cm³. The density-of-states mass is therefore (1.00×10¹⁷/1.26×10¹⁶)^(2/3) = 3.99 mₑ.

With four different tenths of the k-points left out of the fit, though never the two at the edges, the conductivity mass is 5.796, 5.899, 5.926 and 5.853. Its largest change, 0.077 mₑ, is taken as the error from the sampling. BoltzTraP2's four fits and sums, for both carriers, took 38 s on 4 CPUs (AMD EPYC).

Hotter carriers reach further from the edge, where a band is no longer a parabola and other valleys begin:

| Carriers | T (K) | Lightest | Middle | Heaviest | Conductivity mass | Density-of-states mass |
| --- | --- | --- | --- | --- | --- | --- |
| holes | 300 | 2.33 | 4.12 | 4.67 | 3.39 | 2.84 |
| holes | 600 | 3.21 | 5.17 | 6.11 | 4.49 | 3.65 |
| holes | 900 | 4.28 | 6.76 | 8.31 | 5.97 | 4.28 |
| electrons | 300 | 3.89 | 7.02 | 9.00 | 5.87 | 3.99 |
| electrons | 600 | 7.93 | 10.4 | 16.5 | 10.6 | 5.11 |
| electrons | 900 | 11.9 | 15.3 | 24.6 | 15.8 | 5.24 |

### The undoped crystal

A band holds carriers as N = 2(m kT/2πħ²)^(3/2) levels at its edge would, with m the density-of-states mass above. Heat then excites nᵢ = √(N_c N_v) exp(−E_g/2kT) of each kind. The gap is 0.851 eV, as these bands have it, and is kept at its value for atoms at rest.

| T (K) | N_c (per cm³) | N_v (per cm³) | E_g/2kT | nᵢ (per cm³) | Fermi level above the valence top (eV) |
| --- | --- | --- | --- | --- | --- |
| 300 | 2.00×10²⁰ | 1.20×10²⁰ | 16.46 | 1.10×10¹³ | 0.419 |
| 600 | 8.19×10²⁰ | 4.95×10²⁰ | 8.23 | 1.70×10¹⁷ | 0.413 |
| 900 | 1.57×10²¹ | 1.15×10²¹ | 5.49 | 5.56×10¹⁸ | 0.414 |

### Limits

A mass's error bar is its largest change when a tenth of the k-points is left out of the fit. That covers the sampling alone, and not the functional or the model. Any open shell's filling is the one in which the run settled, and wasn't compared with others. No Boltzmann mobility is given. Moments that heat has disordered would scatter the carriers and change their bands, which this calculation leaves out. Whether the crystal can be doped is a question for its defects.

## Thermoelectric transport in SrCoCu3O4 (S73)

The bands are VASP's, in r²SCAN, with a Hubbard U where the polymorph has one.

The values are those of state S73, which stands for the polymorph. The bands, and any rates of scattering, are those of the calculation of the carriers.

### From the bands alone

The Seebeck coefficient S is the mean entropy that a carrier takes with it, over its charge. It depends on how the time between collisions changes with energy, and not on its size, so with few carriers, all of one kind, the bands nearly settle it. Rigid bands are filled to each doping. Two simple models show how much it hangs on the scattering: one time for all carriers, and a rate in proportion to the density of states, as sound waves give. σ/τ is the conductivity for each second of that one time. A mean S is tr(σS)/tr σ, in which each direction counts by its conductivity, so off-diagonal terms can put it outside the three entries shown. The second model's rate can turn the sign of S, which is that model's doing and no prediction. Where heat excites about as many carriers as the doping gives, electrons and holes cancel in S, which then hangs on the gap and on the ratio of their times.

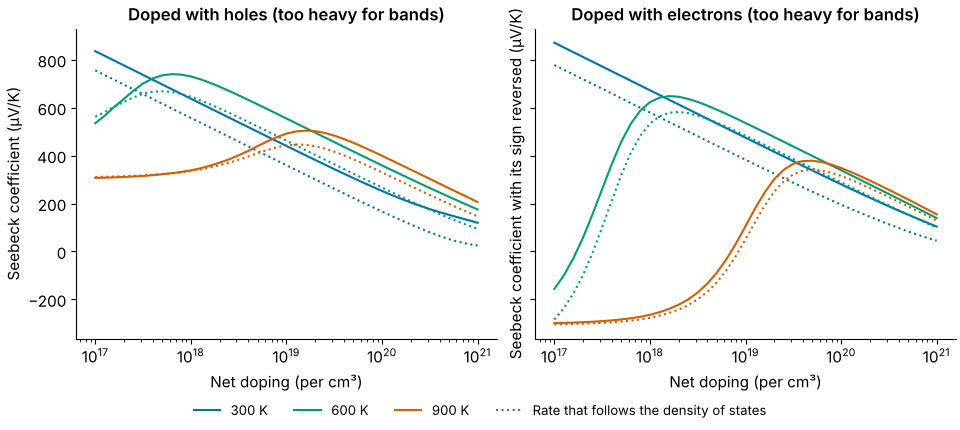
The Seebeck coefficient of SrCoCu3O4 (S73) from its bands alone, for grains side by side. Solid lines give every carrier the same time between collisions, and dotted ones a rate of scattering in proportion to the density of states. Where the carriers are too heavy for bands, the values are only formal.

With holes, which are too heavy for band transport, so that these are formal values, BoltzTraP2's sums give the following, with S in μV/K:

| T (K) | Net doping per cm³ | Fermi level into the band (eV) | S xx | S yy | S zz | Mean S | Mean S in the second model | σ/τ (S/(m s)) |
| --- | --- | --- | --- | --- | --- | --- | --- | --- |
| 300 | 10¹⁷ | −0.183 | +839 | +838 | +837 | +836 | +756 | 8.32×10¹⁴ |
| 300 | 3×10¹⁷ | −0.155 | +744 | +743 | +742 | +741 | +661 | 2.50×10¹⁵ |
| 300 | 10¹⁸ | −0.124 | +641 | +639 | +639 | +638 | +557 | 8.32×10¹⁵ |
| 300 | 3×10¹⁸ | −0.095 | +546 | +545 | +544 | +543 | +463 | 2.50×10¹⁶ |
| 300 | 10¹⁹ | −0.063 | +444 | +442 | +441 | +440 | +360 | 8.32×10¹⁶ |
| 300 | 3×10¹⁹ | −0.034 | +352 | +349 | +349 | +348 | +266 | 2.49×10¹⁷ |
| 300 | 10²⁰ | +0.002 | +258 | +253 | +252 | +253 | +167 | 8.23×10¹⁷ |
| 300 | 3×10²⁰ | +0.042 | +186 | +179 | +179 | +180 | +83 | 2.39×10¹⁸ |
| 300 | 10²¹ | +0.097 | +120 | +120 | +119 | +120 | +25 | 7.11×10¹⁸ |
| 600 | 10¹⁷ | −0.398 | +372 | +600 | +603 | +535 | +562 | 1.77×10¹⁵ |
| 600 | 3×10¹⁷ | −0.371 | +611 | +725 | +726 | +694 | +655 | 2.57×10¹⁵ |
| 600 | 10¹⁸ | −0.319 | +714 | +737 | +736 | +730 | +646 | 6.53×10¹⁵ |
| 600 | 3×10¹⁸ | −0.264 | +651 | +659 | +658 | +656 | +564 | 1.89×10¹⁶ |
| 600 | 10¹⁹ | −0.201 | +552 | +557 | +556 | +555 | +462 | 6.28×10¹⁶ |
| 600 | 3×10¹⁹ | −0.144 | +458 | +463 | +462 | +461 | +368 | 1.88×10¹⁷ |
| 600 | 10²⁰ | −0.080 | +356 | +361 | +360 | +359 | +267 | 6.19×10¹⁷ |
| 600 | 3×10²⁰ | −0.019 | +265 | +271 | +270 | +269 | +178 | 1.80×10¹⁸ |
| 600 | 10²¹ | +0.056 | +168 | +178 | +177 | +175 | +95 | 5.46×10¹⁸ |
| 900 | 10¹⁷ | −0.413 | +146 | +374 | +376 | +307 | +311 | 3.63×10¹⁶ |
| 900 | 3×10¹⁷ | −0.412 | +156 | +380 | +382 | +314 | +317 | 3.66×10¹⁶ |
| 900 | 10¹⁸ | −0.407 | +187 | +400 | +402 | +338 | +336 | 3.78×10¹⁶ |
| 900 | 3×10¹⁸ | −0.393 | +268 | +447 | +448 | +397 | +380 | 4.19×10¹⁶ |
| 900 | 10¹⁹ | −0.351 | +429 | +514 | +514 | +492 | +443 | 6.32×10¹⁶ |
| 900 | 3×10¹⁹ | −0.280 | +471 | +492 | +491 | +486 | +420 | 1.48×10¹⁷ |
| 900 | 10²⁰ | −0.188 | +394 | +401 | +401 | +399 | +330 | 4.69×10¹⁷ |
| 900 | 3×10²⁰ | −0.100 | +303 | +309 | +308 | +307 | +240 | 1.37×10¹⁸ |
| 900 | 10²¹ | +0.004 | +201 | +208 | +207 | +206 | +146 | 4.25×10¹⁸ |

With four different tenths of the k-points left out of the fit, the mean S at 300 K and 10¹⁹ holes per cm³ is +439.1, +440.1, +441.3 and +440.0.

With electrons, which are too heavy for band transport, so that these are formal values, BoltzTraP2's sums give the following, with S in μV/K:

| T (K) | Net doping per cm³ | Fermi level into the band (eV) | S xx | S yy | S zz | Mean S | Mean S in the second model | σ/τ (S/(m s)) |
| --- | --- | --- | --- | --- | --- | --- | --- | --- |
| 300 | 10¹⁷ | −0.196 | −908 | −862 | −861 | −871 | −778 | 4.80×10¹⁴ |
| 300 | 3×10¹⁷ | −0.168 | −813 | −767 | −766 | −777 | −683 | 1.44×10¹⁵ |
| 300 | 10¹⁸ | −0.137 | −710 | −664 | −663 | −673 | −580 | 4.80×10¹⁵ |
| 300 | 3×10¹⁸ | −0.108 | −615 | −569 | −568 | −578 | −485 | 1.44×10¹⁶ |
| 300 | 10¹⁹ | −0.077 | −512 | −466 | −465 | −475 | −383 | 4.78×10¹⁶ |
| 300 | 3×10¹⁹ | −0.048 | −418 | −372 | −371 | −381 | −291 | 1.42×10¹⁷ |
| 300 | 10²⁰ | −0.015 | −316 | −270 | −269 | −280 | −195 | 4.58×10¹⁷ |
| 300 | 3×10²⁰ | +0.018 | −226 | −180 | −179 | −192 | −117 | 1.27×10¹⁸ |
| 300 | 10²¹ | +0.062 | −128 | −90 | −90 | −104 | −45 | 3.33×10¹⁸ |
| 600 | 10¹⁷ | −0.424 | −69 | +266 | +271 | +157 | +284 | 1.41×10¹⁵ |
| 600 | 3×10¹⁷ | −0.397 | −420 | −130 | −124 | −236 | −75 | 1.49×10¹⁵ |
| 600 | 10¹⁸ | −0.345 | −679 | −588 | −586 | −623 | −533 | 2.91×10¹⁵ |
| 600 | 3×10¹⁸ | −0.290 | −648 | −616 | −616 | −627 | −570 | 8.07×10¹⁵ |
| 600 | 10¹⁹ | −0.228 | −553 | −529 | −528 | −536 | −483 | 2.66×10¹⁶ |
| 600 | 3×10¹⁹ | −0.171 | −458 | −435 | −435 | −442 | −390 | 7.93×10¹⁶ |
| 600 | 10²⁰ | −0.107 | −354 | −332 | −331 | −339 | −288 | 2.60×10¹⁷ |
| 600 | 3×10²⁰ | −0.047 | −259 | −237 | −237 | −244 | −196 | 7.44×10¹⁷ |
| 600 | 10²¹ | +0.025 | −150 | −133 | −133 | −139 | −99 | 2.12×10¹⁸ |
| 900 | 10¹⁷ | −0.437 | +137 | +367 | +370 | +299 | +305 | 3.60×10¹⁶ |
| 900 | 3×10¹⁷ | −0.435 | +127 | +361 | +363 | +292 | +299 | 3.58×10¹⁶ |
| 900 | 10¹⁸ | −0.430 | +95 | +338 | +340 | +265 | +277 | 3.48×10¹⁶ |
| 900 | 3×10¹⁸ | −0.417 | −1 | +262 | +265 | +178 | +206 | 3.31×10¹⁶ |
| 900 | 10¹⁹ | −0.375 | −254 | −20 | −16 | −105 | −50 | 3.40×10¹⁶ |
| 900 | 3×10¹⁹ | −0.304 | −409 | −329 | −327 | −361 | −317 | 5.98×10¹⁶ |
| 900 | 10²⁰ | −0.212 | −360 | −342 | −341 | −348 | −315 | 1.78×10¹⁷ |
| 900 | 3×10²⁰ | −0.124 | −269 | −258 | −257 | −262 | −231 | 5.09×10¹⁷ |
| 900 | 10²¹ | −0.019 | −160 | −152 | −151 | −155 | −129 | 1.49×10¹⁸ |

With four different tenths of the k-points left out of the fit, the mean S at 300 K and 10¹⁹ electrons per cm³ is −474.0, −474.6, −475.0 and −474.8.

### Limits

The error bar on a Seebeck coefficient from the bands alone is its largest change when a tenth of the k-points is left out of the fit. That covers the sampling alone, and not the functional or the model. U − J is 4 eV on Co d, as fixed by matching half of HSE06's gap in this compound. The moments were started parallel, as in the lowest of the calculated orders, and the cell ended with 8.0 μB. That state is kept at every temperature. That parts the two spins' edges by 91 meV for holes and 799 meV for electrons. Once heat disorders the moments both spins would count alike, which can double a band's effective density of states and add up to (k/e) ln 2 to the size of its Seebeck coefficient. Any open shell's filling is the one in which the run settled, and wasn't compared with others. No power factor is given. Moments that heat has disordered would scatter the carriers and change their bands, which this calculation leaves out. The holes are so heavy that they may hop, and the Seebeck coefficient of a band then doesn't apply. The electrons are so heavy that they may hop, and the Seebeck coefficient of a band then doesn't apply. The bands are taken as rigid, and as they are at 0 K. Whether the crystal can be doped so far, or survives these temperatures, isn't decided here.

## The gap against temperature of SrCoCu3O4 in polymorph S73

Structure: S73 (Cc), 18 atoms
Spins: parallel (Co↑, Co↑), held fully ordered at every temperature; U − J: Co 4 eV, from the calculation of the Hubbard U

Atoms move even at 0 K, and that moves the band edges. The shift is found here by freezing the motion. In a supercell every phonon is given its root mean square amplitude at a temperature, with a random sign, and DFT gives the levels of that one arrangement. Each pattern of signs is calculated forward and reversed, which cancels every term that is odd in the displacements, and several patterns show how much is left of the cross terms between modes. The same signs serve at every temperature. Freezing the atoms is sound between levels that lie far more than a phonon's energy apart, and is rough for closer ones.

The levels are from VASP with r²SCAN+rVV10+U at a cutoff of 500 eV. The density is summed at the one wave vector (¼, ¼, ¼) of the supercell, which can split degenerate levels a little, and the wave vectors of the band edges are added with no weight. The weighted point alone sets the Fermi level, so the occupations that VASP prints at the others mean nothing, and the edges are found by counting bands. Only differences from the same supercell at rest are used. A single edge's shift is measured from the cell's mean electrostatic potential, and only the gap's is free of that reference.

### The magnetic state

The crystal's own cell was first run in r²SCAN+rVV10+U with its moment free, at 600 eV and on a 4×4×4 mesh. VASP's last line, and its levels at the edges, were:

```
   1 F= -.19485597E+03 E0= -.19485597E+03  d E =-.608650E-12  mag=     8.0000
 spin component 2
 k-point    34 :       0.0000    0.5000    0.5000
  band No.  band energies     occupation
     79       3.7334      1.00000
     80       3.8166      1.00000
     81       4.6715      0.00000
     82       4.7014      0.00000
```

The moments within the atoms' spheres, in μB, are +2.84 on Co and +2.84 on Co, and the gap is 0.855 eV. Every supercell is held at this cell's net moment, 8 μB for each cell in it, and takes these edges' wave vectors. The supercells' energies can't be compared with this one, as their cutoff and wave vectors differ.

### The supercells and their phonons

A displaced supercell samples only the phonons whose waves fit it, so it should be wide in every direction. Among the multiples of the cell of its size, the roundest was taken, and a smaller one to show how much the size matters.

| Supercell | Atoms | Rows, in the cell's vectors | Lengths (Å) | Volume (Å³) |
| --- | --- | --- | --- | --- |
| Main | 72 | −1 −1 −1; 1 −1 1; −1 −1 1 | 10.43, 11.03, 11.03 | 1000 |
| Small | 36 | 1 1 0; 1 0 1; 0 −1 −1 | 8.63, 8.63, 8.89 | 500 |

The phonons come from PET-MAD, a potential learned from r²SCAN, which is the one meant here unless another is named, by displacements of 0.02 Å at DFT's lattice. Relaxed in it, the atoms moved by up to 0.41 Å, to another structure, so its curvatures were taken at DFT's own positions, where its forces reach 1.21 eV/Å. All of that took 68 s of wall time on 16 virtual x86-64 CPUs (AMD EPYC), loading included. The main supercell has 213 modes besides the translations, of which 12 lie under 0.25 THz or are imaginary and are given no amplitude. Their frequencies in THz are:

```
3.02i 2.98i 2.98i 2.79i 2.67i 2.67i 2.26i 1.98i 0.96i 0.93i 0.79i 0.59i 0.98 1.02 1.05 1.24
1.49 1.55 1.74 1.75 1.75 1.77 1.78 1.80 1.83 1.95 1.96 1.96 2.14 2.14 2.16 2.17
2.26 2.31 2.32 2.39 2.42 2.44 2.50 2.52 2.53 2.55 2.63 2.69 2.72 2.74 2.77 2.78
2.88 2.89 2.98 3.04 3.05 3.14 3.14 3.19 3.19 3.22 3.23 3.25 3.33 3.34 3.37 3.38
3.47 3.48 3.48 3.50 3.51 3.52 3.54 3.60 3.60 3.62 3.62 3.70 3.73 3.76 3.77 3.78
3.86 3.88 3.90 3.95 3.97 4.01 4.03 4.04 4.23 4.25 4.35 4.41 4.42 4.53 4.53 4.62
4.67 4.76 4.79 4.86 4.88 4.90 5.11 5.16 5.17 5.32 5.59 5.59 5.61 5.64 5.76 5.77
5.88 5.88 5.89 6.34 6.53 6.55 6.55 6.66 6.70 6.84 6.84 6.93 6.99 7.28 7.28 7.28
7.37 7.39 7.69 7.75 7.99 8.88 9.01 9.01 9.09 9.12 9.24 9.38 9.41 9.86 9.87 9.88
10.26 10.27 10.29 10.33 10.90 12.39 12.41 12.67 12.70 12.92 13.06 13.08 13.12 13.46 13.64 13.64
14.04 14.05 14.09 14.10 14.24 14.27 14.40 14.71 14.73 14.91 15.03 15.03 15.27 15.30 15.31 15.32
15.40 15.45 15.47 16.04 16.41 16.48 16.49 16.52 16.56 16.60 16.60 16.61 16.67 16.97 16.99 17.12
17.12 17.18 17.22 17.22 17.24 18.28 18.45 18.53 18.53 18.54 18.63 18.63 18.71 18.72 18.75 19.84
19.85 19.87 19.88 20.61 20.61
```

A mode of angular frequency ω has the mean square amplitude σ² = (ħ/2ω) coth(ħω/2kT), in coordinates weighted by the square root of the mass. Summed over the modes, that gives each element's root mean square displacement along one axis, in pm:

| T (K) | O | Co | Cu | Sr |
| --- | --- | --- | --- | --- |
| 0 | 6.1 | 4.1 | 4.9 | 4.0 |
| 75 | 6.9 | 5.2 | 6.2 | 4.9 |
| 150 | 8.3 | 6.7 | 8.1 | 6.4 |
| 300 | 10.9 | 9.2 | 11.2 | 8.8 |
| 600 | 15.1 | 13.0 | 15.7 | 12.4 |

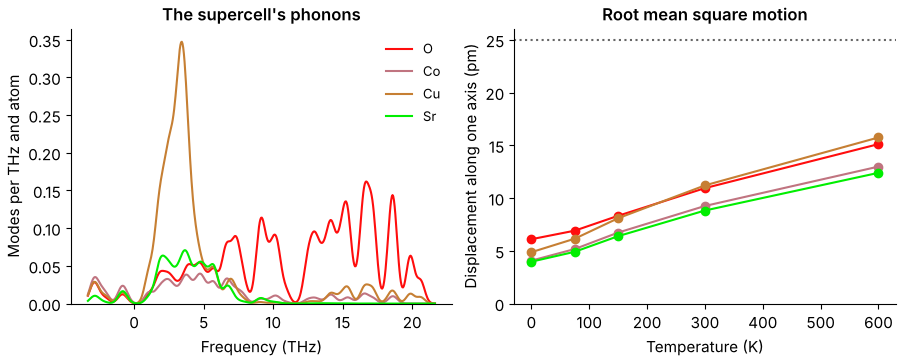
The phonons from which the supercell of 72 atoms is displaced, divided among the elements by their shares of each mode's kinetic energy (left), and each element's harmonic motion (right). Temperatures at which any element passes the dotted line aren't used.

Harmonic motion is taken as a guide only up to 25 pm, and the supercells are displaced as at 0, 300 and 600 K.

### The main supercell, of 72 atoms

At rest its 672 electrons fill 352 and 320 bands in the two spins. VASP's settings, its cycles and its levels round the gap were:

```
ENCUT = 500
EDIFF = 2.16e-05
NBANDS = 417
ISMEAR = 0
SIGMA = 0.02
ISPIN = 2
NUPDOWN = 32
LDAU = True
LDAUL = -1 2 -1 -1
LDAUU = 0 4 0 0
METAGGA = R2SCAN
LUSE_VDW = True
BPARAM = 11.95
CPARAM = 0.0093
ISYM = -1
```

```
       N       E                     dE             d eps       ncg     rms          rms(c)
DAV:   1     0.139304726636E+05    0.13930E+05   -0.28332E+05  4830   0.252E+03
DAV:   2     0.254145655602E+04   -0.11389E+05   -0.10571E+05  5010   0.958E+02
DAV:   3    -0.421573587186E+03   -0.29630E+04   -0.27516E+04  6615   0.579E+02
DAV:   4    -0.987938852713E+03   -0.56637E+03   -0.50942E+03  6675   0.302E+02
DAV:   5    -0.110308969093E+04   -0.11515E+03   -0.10926E+03  6720   0.185E+02
DAV:   6    -0.113111608166E+04   -0.28026E+02   -0.26895E+02  6690   0.689E+01    0.116E+02
DAV:   7    -0.771197729412E+03    0.35992E+03   -0.54707E+02  5850   0.314E+02    0.668E+01
DAV:   8    -0.774401725741E+03   -0.32040E+01   -0.16001E+02  6690   0.778E+01    0.466E+01
DAV:   9    -0.776196988761E+03   -0.17953E+01   -0.33603E+01  6540   0.426E+01    0.294E+01
DAV:  10    -0.777378647161E+03   -0.11817E+01   -0.19707E+01  6615   0.312E+01    0.156E+01
DAV:  11    -0.778481196466E+03   -0.11025E+01   -0.75114E+00  6525   0.170E+01    0.962E+00
DAV:  12    -0.779012532601E+03   -0.53134E+00   -0.27414E+00  6390   0.130E+01    0.392E+00
DAV:  13    -0.779107624042E+03   -0.95091E-01   -0.71924E-01  6525   0.604E+00    0.212E+00
DAV:  14    -0.779133292692E+03   -0.25669E-01   -0.22132E-01  6705   0.218E+00    0.208E+00
DAV:  15    -0.779141975466E+03   -0.86828E-02   -0.51692E-02  6660   0.127E+00    0.196E+00
DAV:  16    -0.779156659342E+03   -0.14684E-01   -0.22433E-02  6315   0.163E+00    0.106E+00
DAV:  17    -0.779172441627E+03   -0.15782E-01   -0.25036E-02  6600   0.176E+00    0.627E-01
DAV:  18    -0.779173203251E+03   -0.76162E-03   -0.55193E-03  6615   0.503E-01    0.420E-01
DAV:  19    -0.779173828994E+03   -0.62574E-03   -0.11241E-03  5745   0.217E-01    0.324E-01
DAV:  20    -0.779175478602E+03   -0.16496E-02   -0.11687E-03  6285   0.504E-01    0.160E-01
DAV:  21    -0.779176594908E+03   -0.11163E-02   -0.68189E-04  4725   0.386E-01    0.141E-01
DAV:  22    -0.779177074250E+03   -0.47934E-03   -0.63333E-04  4905   0.216E-01    0.971E-02
DAV:  23    -0.779177464158E+03   -0.38991E-03   -0.17395E-04  3315   0.193E-01    0.751E-02
DAV:  24    -0.779178024027E+03   -0.55987E-03   -0.36788E-04  3810   0.360E-01    0.542E-02
DAV:  25    -0.779178304903E+03   -0.28088E-03   -0.34811E-04  3930   0.230E-01    0.449E-02
DAV:  26    -0.779178487987E+03   -0.18308E-03   -0.36357E-04  4035   0.173E-01    0.502E-02
DAV:  27    -0.779178585683E+03   -0.97696E-04   -0.19890E-04  3405   0.108E-01    0.426E-02
DAV:  28    -0.779178696513E+03   -0.11083E-03   -0.38890E-05  2685   0.146E-01    0.308E-02
DAV:  29    -0.779178815967E+03   -0.11945E-03   -0.10400E-04  2895   0.185E-01    0.330E-02
DAV:  30    -0.779178889882E+03   -0.73916E-04   -0.79754E-05  2970   0.145E-01    0.306E-02
DAV:  31    -0.779178947264E+03   -0.57381E-04   -0.74602E-05  2970   0.181E-01    0.242E-02
DAV:  32    -0.779179013073E+03   -0.65810E-04   -0.46222E-04  3525   0.802E-02    0.274E-02
DAV:  33    -0.779179036524E+03   -0.23450E-04   -0.45688E-05  2520   0.719E-02    0.253E-02
DAV:  34    -0.779179055065E+03   -0.18541E-04   -0.24709E-05  2520   0.658E-02
   1 F= -.77917906E+03 E0= -.77917906E+03  d E =-.106442E-70  mag=    32.0000
```

```
 spin component 2
 k-point     2 :       0.0000    0.0000    0.0000
  band No.  band energies     occupation
    315       3.3703      1.00000
    316       3.5695      1.00000
    317       3.5718      1.00000
    318       3.5801      1.00000
    319       3.7409      1.00000
    320       3.8249      1.00000
    321       4.6674      0.00000
    322       4.7057      0.00000
    323       4.7881      0.00000
    324       4.8584      0.00000
    325       4.8597      0.00000
    326       4.8680      0.00000
```
The first 8 conduction levels, from the gap outwards: 4.6674 4.7057 4.7881 4.8584 4.8597 4.8680 4.8795 4.9264

In the supercell's zone the valence edge lies at Γ in spin 2, and the conduction edge at Γ in spin 2. The gap at rest is 4.6674 − 3.8249 = 0.8425 eV, the energy is −779.1791 eV, and the root mean square force 0.038 eV/Å.

Vibrations mix levels that are closer than a phonon's energy, which here reaches 85 meV. So each edge is followed as the mean of a group of levels, cut off at the widest spacing that starts within 85 meV of the edge and ends beyond 35 meV. That is the mean of 2 levels within 0.084 eV for the valence edge, at 3.7829 eV, and the mean of 2 levels within 0.038 eV for the conduction edge, at 4.6866 eV. Their separation at rest is 0.9037 eV, and its change is taken as the gap's shift.

#### Main supercell at 0 K

Pattern 1, forward: 53 cycles, energy −776.9462 eV, root mean square force 0.716 eV/Å.

```
 spin component 2
 k-point     2 :       0.0000    0.0000    0.0000
  band No.  band energies     occupation
    315       3.3836      1.00000
    316       3.5240      1.00000
    317       3.5797      1.00000
    318       3.6059      1.00000
    319       3.7017      1.00000
    320       3.8040      0.99656
    321       3.9347      0.00000
    322       4.4600      0.00000
    323       4.7804      0.00000
    324       4.8121      0.00000
    325       4.9145      0.00000
    326       4.9690      0.00000
```
The first 8 conduction levels, from the gap outwards: 3.9347 4.4600 4.7804 4.8121 4.9145 4.9690 5.0656 5.1409

Pattern 1, reversed: 59 cycles, energy −776.8855 eV, root mean square force 0.709 eV/Å.

```
 spin component 2
 k-point     2 :       0.0000    0.0000    0.0000
  band No.  band energies     occupation
    315       3.4284      1.00000
    316       3.5557      1.00000
    317       3.5723      1.00000
    318       3.5999      1.00000
    319       3.7316      1.00000
    320       3.8261      1.00000
    321       4.1167      0.00000
    322       4.3498      0.00000
    323       4.6589      0.00000
    324       4.6780      0.00000
    325       4.7742      0.00000
    326       4.8220      0.00000
```
The first 8 conduction levels, from the gap outwards: 4.1167 4.3498 4.6589 4.6780 4.7742 4.8220 4.9655 5.0325

Pattern 2, forward: 37 cycles, energy −777.1068 eV, root mean square force 0.655 eV/Å.

```
 spin component 2
 k-point     2 :       0.0000    0.0000    0.0000
  band No.  band energies     occupation
    315       3.4623      1.00000
    316       3.5644      1.00000
    317       3.5878      1.00000
    318       3.6656      1.00000
    319       3.7950      1.00000
    320       3.8330      1.00000
    321       4.5487      0.00000
    322       4.6337      0.00000
    323       4.6495      0.00000
    324       4.7794      0.00000
    325       4.8627      0.00000
    326       4.8909      0.00000
```
The first 8 conduction levels, from the gap outwards: 4.5487 4.6337 4.6495 4.7794 4.8627 4.8909 4.9991 5.0959

Pattern 2, reversed: 36 cycles, energy −777.1703 eV, root mean square force 0.595 eV/Å.

```
 spin component 2
 k-point     2 :       0.0000    0.0000    0.0000
  band No.  band energies     occupation
    315       3.3811      1.00000
    316       3.5296      1.00000
    317       3.5538      1.00000
    318       3.5917      1.00000
    319       3.7308      1.00000
    320       3.7977      1.00000
    321       4.4494      0.00000
    322       4.5513      0.00000
    323       4.6858      0.00000
    324       4.7559      0.00000
    325       4.8475      0.00000
    326       4.9181      0.00000
```
The first 8 conduction levels, from the gap outwards: 4.4494 4.5513 4.6858 4.7559 4.8475 4.9181 4.9405 5.0520

Pattern 3, forward: 47 cycles, energy −776.9481 eV, root mean square force 0.656 eV/Å.

```
 spin component 2
 k-point     2 :       0.0000    0.0000    0.0000
  band No.  band energies     occupation
    315       3.4684      1.00000
    316       3.5738      1.00000
    317       3.5862      1.00000
    318       3.6354      1.00000
    319       3.7310      1.00000
    320       3.8389      0.99410
    321       3.9638      0.00000
    322       4.1959      0.00000
    323       4.5535      0.00000
    324       4.5732      0.00000
    325       4.8880      0.00000
    326       4.9599      0.00000
```
The first 8 conduction levels, from the gap outwards: 3.9638 4.1959 4.5535 4.5732 4.8880 4.9599 5.0280 5.1409

Pattern 3, reversed: 42 cycles, energy −776.8959 eV, root mean square force 0.705 eV/Å.

```
 spin component 2
 k-point     2 :       0.0000    0.0000    0.0000
  band No.  band energies     occupation
    315       3.4556      1.00000
    316       3.5327      1.00000
    317       3.5386      1.00000
    318       3.6634      1.00000
    319       3.7290      1.00000
    320       3.7881      1.00000
    321       4.3450      0.00000
    322       4.4216      0.00000
    323       4.6320      0.00000
    324       4.7569      0.00000
    325       4.9305      0.00000
    326       4.9821      0.00000
```
The first 8 conduction levels, from the gap outwards: 4.3450 4.4216 4.6320 4.7569 4.9305 4.9821 5.0667 5.1364

| Pattern | Separation, forward (eV) | Reversed (eV) | Their mean (eV) | Less that at rest (meV) | Valence edge's shift (meV) | Conduction edge's shift (meV) |
| --- | --- | --- | --- | --- | --- | --- |
| 1 | 0.4445 | 0.4544 | 0.4495 | −454.2 | −17.0 | −471.3 |
| 2 | 0.7772 | 0.7361 | 0.7567 | −147.0 | +6.2 | −140.8 |
| 3 | 0.2949 | 0.6248 | 0.4598 | −443.8 | −11.1 | −455.0 |

The mean shift of the gap is −348.3 meV, with a standard error of 100.7 meV over the 3 patterns.

#### Main supercell at 300 K

Pattern 1, forward: 60 cycles, energy −774.9608 eV, root mean square force 0.803 eV/Å.

```
 spin component 2
 k-point     2 :       0.0000    0.0000    0.0000
  band No.  band energies     occupation
    315       3.3877      1.00000
    316       3.3950      1.00000
    317       3.5037      1.00000
    318       3.5836      1.00000
    319       3.6039      1.00000
    320       3.6977      0.07068
    321       3.7409      0.00000
    322       4.1332      0.00000
    323       4.6556      0.00000
    324       4.7454      0.00000
    325       4.7781      0.00000
    326       4.8805      0.00000
```
The first 8 conduction levels, from the gap outwards: 3.7409 4.1332 4.6556 4.7454 4.7781 4.8805 5.0043 5.0285

Pattern 1, reversed: 60 cycles, energy −774.4585 eV, root mean square force 0.804 eV/Å.

```
 spin component 2
 k-point     2 :       0.0000    0.0000    0.0000
  band No.  band energies     occupation
    315       3.4495      1.00000
    316       3.4798      1.00000
    317       3.5279      1.00000
    318       3.5779      1.00000
    319       3.6420      1.00000
    320       3.6796      0.99264
    321       3.7392      0.03812
    322       3.8830      0.00000
    323       4.3250      0.00000
    324       4.5647      0.00000
    325       4.6427      0.00000
    326       4.6612      0.00000
```
The first 8 conduction levels, from the gap outwards: 3.7392 3.8830 4.3250 4.5647 4.6427 4.6612 4.8391 4.8505

Pattern 2, forward: 44 cycles, energy −775.0667 eV, root mean square force 0.747 eV/Å.

```
 spin component 2
 k-point     2 :       0.0000    0.0000    0.0000
  band No.  band energies     occupation
    315       3.4786      1.00000
    316       3.5231      1.00000
    317       3.5388      1.00000
    318       3.6617      1.00000
    319       3.7399      1.00000
    320       3.7784      0.99984
    321       3.8935      0.00000
    322       4.5169      0.00000
    323       4.5712      0.00000
    324       4.6982      0.00000
    325       4.7463      0.00000
    326       4.8338      0.00000
```
The first 8 conduction levels, from the gap outwards: 3.8935 4.5169 4.5712 4.6982 4.7463 4.8338 5.0017 5.0506

Pattern 2, reversed: 45 cycles, energy −775.1926 eV, root mean square force 0.680 eV/Å.

```
 spin component 2
 k-point     2 :       0.0000    0.0000    0.0000
  band No.  band energies     occupation
    315       3.3977      1.00000
    316       3.4664      1.00000
    317       3.5257      1.00000
    318       3.5661      1.00000
    319       3.6521      1.00000
    320       3.7158      0.47743
    321       3.8013      0.00000
    322       4.0936      0.00000
    323       4.1533      0.00000
    324       4.5552      0.00000
    325       4.8028      0.00000
    326       4.8950      0.00000
```
The first 8 conduction levels, from the gap outwards: 3.8013 4.0936 4.1533 4.5552 4.8028 4.8950 4.9111 5.1331

Pattern 3, forward: 61 cycles, energy −774.8757 eV, root mean square force 0.781 eV/Å.

```
 spin component 2
 k-point     2 :       0.0000    0.0000    0.0000
  band No.  band energies     occupation
    315       3.4374      1.00000
    316       3.5098      1.00000
    317       3.5487      1.00000
    318       3.5827      1.00000
    319       3.6481      0.99994
    320       3.6677      0.99328
    321       3.7325      0.01748
    322       3.8073      0.00000
    323       3.9180      0.00000
    324       4.5567      0.00000
    325       4.9060      0.00000
    326       4.9811      0.00000
```
The first 8 conduction levels, from the gap outwards: 3.7325 3.8073 3.9180 4.5567 4.9060 4.9811 5.0277 5.1272

Pattern 3, reversed: 72 cycles, energy −774.3795 eV, root mean square force 0.865 eV/Å.

```
 spin component 2
 k-point     2 :       0.0000    0.0000    0.0000
  band No.  band energies     occupation
    315       3.3722      1.00000
    316       3.4859      1.00000
    317       3.5276      1.00000
    318       3.6322      1.00000
    319       3.7042      1.00000
    320       3.7104      1.00000
    321       3.8871      0.00000
    322       4.1002      0.00000
    323       4.1717      0.00000
    324       4.2869      0.00000
    325       4.7327      0.00000
    326       5.0264      0.00000
```
The first 8 conduction levels, from the gap outwards: 3.8871 4.1002 4.1717 4.2869 4.7327 5.0264 5.1473 5.1938

| Pattern | Separation, forward (eV) | Reversed (eV) | Their mean (eV) | Less that at rest (meV) | Valence edge's shift (meV) | Conduction edge's shift (meV) |
| --- | --- | --- | --- | --- | --- | --- |
| 1 | 0.2862 | 0.1503 | 0.2183 | −685.4 | −127.1 | −812.5 |
| 2 | 0.4460 | 0.2635 | 0.3548 | −548.9 | −61.3 | −610.2 |
| 3 | 0.1120 | 0.2864 | 0.1992 | −704.5 | −100.3 | −804.8 |

The mean shift of the gap is −646.2 meV, with a standard error of 49.0 meV over the 3 patterns.

#### Main supercell at 600 K

Pattern 1, forward: 50 cycles, energy −771.8784 eV, root mean square force 0.964 eV/Å.

```
 spin component 2
 k-point     2 :       0.0000    0.0000    0.0000
  band No.  band energies     occupation
    315       3.3450      1.00000
    316       3.3754      1.00000
    317       3.4648      1.00000
    318       3.5496      1.00000
    319       3.5771      0.99999
    320       3.6211      0.88126
    321       3.6778      0.00230
    322       3.8025      0.00000
    323       4.5456      0.00000
    324       4.6234      0.00000
    325       4.7433      0.00000
    326       4.8292      0.00000
```
The first 8 conduction levels, from the gap outwards: 3.6778 3.8025 4.5456 4.6234 4.7433 4.8292 4.9028 5.0297

Pattern 1, reversed: 170 cycles, energy −770.4518 eV, root mean square force 1.055 eV/Å.

```
 spin component 2
 k-point     2 :       0.0000    0.0000    0.0000
  band No.  band energies     occupation
    315       3.4233      1.00000
    316       3.4404      1.00000
    317       3.4730      1.00000
    318       3.5439      1.00000
    319       3.5613      1.00000
    320       3.6965      0.22184
    321       3.7253      0.00256
    322       3.7958      0.00000
    323       3.8538      0.00000
    324       4.0293      0.00000
    325       4.3079      0.00000
    326       4.5263      0.00000
```
The first 8 conduction levels, from the gap outwards: 3.7253 3.7958 3.8538 4.0293 4.3079 4.5263 4.6622 4.9324

Pattern 2, forward: 58 cycles, energy −771.5636 eV, root mean square force 1.015 eV/Å.

```
 spin component 2
 k-point     2 :       0.0000    0.0000    0.0000
  band No.  band energies     occupation
    315       3.4728      1.00000
    316       3.5357      1.00000
    317       3.6329      1.00000
    318       3.6588      1.00000
    319       3.7603      1.00000
    320       3.7865      0.99991
    321       3.8970      0.00002
    322       4.4232      0.00000
    323       4.4984      0.00000
    324       4.6038      0.00000
    325       4.7063      0.00000
    326       4.7878      0.00000
```
The first 8 conduction levels, from the gap outwards: 3.8970 4.4232 4.4984 4.6038 4.7063 4.7878 4.9559 5.0212

Pattern 2, reversed: 64 cycles, energy −772.2075 eV, root mean square force 0.867 eV/Å.

```
 spin component 2
 k-point     2 :       0.0000    0.0000    0.0000
  band No.  band energies     occupation
    315       3.3628      1.00000
    316       3.3696      1.00000
    317       3.4752      1.00000
    318       3.4978      1.00000
    319       3.5478      1.00000
    320       3.5820      0.99892
    321       3.6714      0.00057
    322       3.7375      0.00000
    323       3.8275      0.00000
    324       4.1823      0.00000
    325       4.7501      0.00000
    326       4.8342      0.00000
```
The first 8 conduction levels, from the gap outwards: 3.6714 3.7375 3.8275 4.1823 4.7501 4.8342 4.8856 5.0994

Pattern 3, forward: 54 cycles, energy −771.0139 eV, root mean square force 1.146 eV/Å.

```
 spin component 2
 k-point     2 :       0.0000    0.0000    0.0000
  band No.  band energies     occupation
    315       3.4229      1.00000
    316       3.4954      1.00000
    317       3.5445      1.00000
    318       3.5994      1.00000
    319       3.6666      0.99998
    320       3.7160      0.72627
    321       3.7344      0.24369
    322       3.7623      0.00376
    323       3.8950      0.00000
    324       4.4576      0.00000
    325       4.8567      0.00000
    326       4.9894      0.00000
```
The first 8 conduction levels, from the gap outwards: 3.7344 3.7623 3.8950 4.4576 4.8567 4.9894 5.0425 5.0736

Pattern 3, reversed: 75 cycles, energy −770.0440 eV, root mean square force 1.406 eV/Å.

```
 spin component 2
 k-point     2 :       0.0000    0.0000    0.0000
  band No.  band energies     occupation
    315       3.3220      1.00000
    316       3.3868      1.00000
    317       3.4293      1.00000
    318       3.4453      1.00000
    319       3.5085      1.00000
    320       3.5896      0.58074
    321       3.6642      0.00000
    322       3.6806      0.00000
    323       3.7424      0.00000
    324       3.9317      0.00000
    325       4.5182      0.00000
    326       4.8989      0.00000
```
The first 8 conduction levels, from the gap outwards: 3.6642 3.6806 3.7424 3.9317 4.5182 4.8989 5.0588 5.1360

| Pattern | Separation, forward (eV) | Reversed (eV) | Their mean (eV) | Less that at rest (meV) | Valence edge's shift (meV) | Conduction edge's shift (meV) |
| --- | --- | --- | --- | --- | --- | --- |
| 1 | 0.1410 | 0.1317 | 0.1363 | −767.3 | −168.9 | −936.2 |
| 2 | 0.3867 | 0.1396 | 0.2631 | −640.5 | −113.7 | −754.3 |
| 3 | 0.0571 | 0.1233 | 0.0902 | −813.5 | −162.7 | −976.2 |

The mean shift of the gap is −740.4 meV, with a standard error of 51.7 meV over the 3 patterns.

### The small supercell, of 36 atoms

At rest its 336 electrons fill 176 and 160 bands in the two spins. VASP's settings, its cycles and its levels round the gap were:

```
ENCUT = 500
EDIFF = 1.08e-05
NBANDS = 209
ISMEAR = 0
SIGMA = 0.02
ISPIN = 2
NUPDOWN = 16
LDAU = True
LDAUL = -1 2 -1 -1
LDAUU = 0 4 0 0
METAGGA = R2SCAN
LUSE_VDW = True
BPARAM = 11.95
CPARAM = 0.0093
ISYM = -1
```

```
       N       E                     dE             d eps       ncg     rms          rms(c)
DAV:   1     0.673462590906E+04    0.67346E+04   -0.14618E+05  2496   0.250E+03
DAV:   2     0.118221188708E+04   -0.55524E+04   -0.51544E+04  2532   0.898E+02
DAV:   3    -0.239391692768E+03   -0.14216E+04   -0.13126E+04  3344   0.549E+02
DAV:   4    -0.500669310442E+03   -0.26128E+03   -0.23207E+03  3360   0.290E+02
DAV:   5    -0.553713343361E+03   -0.53044E+02   -0.49337E+02  3392   0.168E+02
DAV:   6    -0.566434062398E+03   -0.12721E+02   -0.12126E+02  3384   0.653E+01    0.788E+01
DAV:   7    -0.385905794067E+03    0.18053E+03   -0.26424E+02  3032   0.310E+02    0.466E+01
DAV:   8    -0.387362093646E+03   -0.14563E+01   -0.74058E+01  3384   0.804E+01    0.342E+01
DAV:   9    -0.388060195838E+03   -0.69810E+00   -0.17944E+01  3248   0.444E+01    0.205E+01
DAV:  10    -0.388768893273E+03   -0.70870E+00   -0.11214E+01  3288   0.324E+01    0.103E+01
DAV:  11    -0.389259677814E+03   -0.49078E+00   -0.30572E+00  3336   0.165E+01    0.714E+00
DAV:  12    -0.389491804327E+03   -0.23213E+00   -0.11342E+00  3264   0.120E+01    0.244E+00
DAV:  13    -0.389531440021E+03   -0.39636E-01   -0.28664E-01  3360   0.500E+00    0.212E+00
DAV:  14    -0.389541258211E+03   -0.98182E-02   -0.73366E-02  3392   0.202E+00    0.198E+00
DAV:  15    -0.389545856104E+03   -0.45979E-02   -0.19367E-02  3368   0.980E-01    0.192E+00
DAV:  16    -0.389559287103E+03   -0.13431E-01   -0.15713E-02  3128   0.192E+00    0.834E-01
DAV:  17    -0.389569586884E+03   -0.10300E-01   -0.11853E-02  3280   0.178E+00    0.611E-01
DAV:  18    -0.389569776522E+03   -0.18964E-03   -0.29547E-03  3352   0.565E-01    0.379E-01
DAV:  19    -0.389570091167E+03   -0.31464E-03   -0.62318E-04  3016   0.237E-01    0.251E-01
DAV:  20    -0.389571361967E+03   -0.12708E-02   -0.47159E-04  2920   0.546E-01    0.129E-01
DAV:  21    -0.389572229583E+03   -0.86762E-03   -0.34312E-04  2336   0.496E-01    0.106E-01
DAV:  22    -0.389572738634E+03   -0.50905E-03   -0.39657E-04  2472   0.335E-01    0.907E-02
DAV:  23    -0.389573102755E+03   -0.36412E-03   -0.33162E-04  2032   0.247E-01    0.863E-02
DAV:  24    -0.389573461722E+03   -0.35897E-03   -0.12426E-04  1832   0.294E-01    0.693E-02
DAV:  25    -0.389574055490E+03   -0.59377E-03   -0.35945E-04  2144   0.645E-01    0.673E-02
DAV:  26    -0.389574334074E+03   -0.27858E-03   -0.56709E-04  2520   0.269E-01    0.631E-02
DAV:  27    -0.389574548069E+03   -0.21400E-03   -0.85243E-05  1792   0.276E-01    0.518E-02
DAV:  28    -0.389574857324E+03   -0.30926E-03   -0.21302E-04  1856   0.524E-01    0.520E-02
DAV:  29    -0.389575087839E+03   -0.23051E-03   -0.42922E-04  2240   0.389E-01    0.475E-02
DAV:  30    -0.389575277704E+03   -0.18986E-03   -0.18435E-04  1920   0.499E-01    0.404E-02
DAV:  31    -0.389575445236E+03   -0.16753E-03   -0.66936E-04  2456   0.541E-01    0.384E-02
DAV:  32    -0.389575579792E+03   -0.13456E-03   -0.62700E-04  2264   0.438E-01    0.342E-02
DAV:  33    -0.389575643565E+03   -0.63772E-04   -0.98814E-05  1696   0.264E-01    0.201E-02
DAV:  34    -0.389575687251E+03   -0.43686E-04   -0.19590E-04  1872   0.110E-01    0.190E-02
DAV:  35    -0.389575698981E+03   -0.11730E-04   -0.25575E-05  1256   0.922E-02    0.152E-02
DAV:  36    -0.389575705232E+03   -0.62505E-05   -0.37805E-05  1552   0.563E-02
   1 F= -.38957571E+03 E0= -.38957571E+03  d E =-.149080E-86  mag=    16.0000
```

```
 spin component 2
 k-point     2 :      -0.5000   -0.5000    0.0000
  band No.  band energies     occupation
    155       3.0993      1.00000
    156       3.2009      1.00000
    157       3.4736      1.00000
    158       3.4784      1.00000
    159       3.7367      1.00000
    160       3.8239      1.00000
    161       4.6662      0.00000
    162       4.7035      0.00000
    163       4.8581      0.00000
    164       4.8610      0.00000
    165       5.3288      0.00000
    166       5.3789      0.00000
```

In the supercell's zone the valence edge lies at (−0.5, −0.5, 0) in spin 2, and the conduction edge at (−0.5, −0.5, 0) in spin 2. The gap at rest is 4.6662 − 3.8239 = 0.8423 eV, the energy is −389.5757 eV, and the root mean square force 0.038 eV/Å.

Vibrations mix levels that are closer than a phonon's energy, which here reaches 85 meV. So each edge is followed as the mean of a group of levels, cut off at the widest spacing that starts within 85 meV of the edge and ends beyond 35 meV. That is one level for the valence edge, at 3.8239 eV, and the mean of 2 levels within 0.037 eV for the conduction edge, at 4.6848 eV. Their separation at rest is 0.8609 eV, and its change is taken as the gap's shift.

#### Small supercell at 300 K

Pattern 1, forward: 45 cycles, energy −387.6071 eV, root mean square force 0.808 eV/Å.

```
 spin component 2
 k-point     2 :      -0.5000   -0.5000    0.0000
  band No.  band energies     occupation
    155       3.1588      1.00000
    156       3.3095      1.00000
    157       3.4133      1.00000
    158       3.4841      1.00000
    159       3.7558      1.00000
    160       3.7873      1.00000
    161       4.4334      0.00000
    162       4.7556      0.00000
    163       5.0743      0.00000
    164       5.1978      0.00000
    165       5.3353      0.00000
    166       5.3954      0.00000
```

Pattern 1, reversed: 63 cycles, energy −387.6880 eV, root mean square force 0.653 eV/Å.

```
 spin component 2
 k-point     2 :      -0.5000   -0.5000    0.0000
  band No.  band energies     occupation
    155       3.1354      1.00000
    156       3.2249      1.00000
    157       3.3025      1.00000
    158       3.3932      1.00000
    159       3.4599      1.00000
    160       3.7037      0.60170
    161       3.7485      0.00178
    162       4.2966      0.00000
    163       4.4306      0.00000
    164       4.8705      0.00000
    165       5.2404      0.00000
    166       5.3471      0.00000
```

Pattern 2, forward: 54 cycles, energy −387.5399 eV, root mean square force 0.714 eV/Å.

```
 spin component 2
 k-point     2 :      -0.5000   -0.5000    0.0000
  band No.  band energies     occupation
    155       3.1657      1.00000
    156       3.2082      1.00000
    157       3.2646      1.00000
    158       3.3998      1.00000
    159       3.6398      0.99999
    160       3.7004      0.54970
    161       3.7686      0.00000
    162       4.6089      0.00000
    163       4.7674      0.00000
    164       4.8787      0.00000
    165       5.0443      0.00000
    166       5.1982      0.00000
```

Pattern 2, reversed: 39 cycles, energy −387.6546 eV, root mean square force 0.725 eV/Å.

```
 spin component 2
 k-point     2 :      -0.5000   -0.5000    0.0000
  band No.  band energies     occupation
    155       3.2308      1.00000
    156       3.2876      1.00000
    157       3.4364      1.00000
    158       3.5304      1.00000
    159       3.6836      1.00000
    160       3.8024      1.00000
    161       4.4533      0.00000
    162       4.5061      0.00000
    163       4.6913      0.00000
    164       5.0121      0.00000
    165       5.2362      0.00000
    166       5.3247      0.00000
```

| Pattern | Separation, forward (eV) | Reversed (eV) | Their mean (eV) | Less that at rest (meV) | Valence edge's shift (meV) | Conduction edge's shift (meV) |
| --- | --- | --- | --- | --- | --- | --- |
| 1 | 0.8072 | 0.3188 | 0.5630 | −297.9 | −78.4 | −376.3 |
| 2 | 0.4884 | 0.6773 | 0.5828 | −278.1 | −72.5 | −350.6 |

The mean shift of the gap is −288.0 meV, with a standard error of 9.9 meV over the 2 patterns.

### Wider groups of levels

Displacements also make the edge's levels repel those a little further out. That narrows the gap in the real crystal too, but a supercell holds only a few of those levels, and one that happens to lie close can push far too hard. In a flat band the outermost level is also just that of the site which the displacements favour most. The mean of a wider group, cut off at the widest spacing between 0.15 and 0.35 eV from the edge, has none of these effects among its own levels, real or not, though it keeps those with deeper ones, and may take in other bands that move differently. Its difference from the edge's own shift is counted as an error. In the main supercell the wide groups have 5 and 8 of the valence and conduction levels, whose means lie 1.1617 eV apart at rest. In the small supercell the wide groups have 2 and 4 of the valence and conduction levels, whose means lie 0.9919 eV apart at rest.

| Supercell | T (K) | Pattern | Separation, forward (eV) | Reversed (eV) | Their mean less that at rest (meV) |
| --- | --- | --- | --- | --- | --- |
| Main | 0 | 1 | 1.1166 | 1.0176 | −94.6 |
| Main | 0 | 2 | 1.1183 | 1.1343 | −35.4 |
| Main | 0 | 3 | 0.9898 | 1.1335 | −100.0 |
| Main | 300 | 1 | 1.0640 | 0.8567 | −201.3 |
| Main | 300 | 2 | 1.0156 | 0.9580 | −174.9 |
| Main | 300 | 3 | 0.9157 | 0.9562 | −225.8 |
| Main | 600 | 1 | 1.0017 | 0.6861 | −317.8 |
| Main | 600 | 2 | 0.9369 | 0.8790 | −253.8 |
| Main | 600 | 3 | 0.8721 | 0.8569 | −297.2 |
| Small | 300 | 1 | 1.0937 | 0.7547 | −67.7 |
| Small | 300 | 2 | 0.8358 | 0.9227 | −112.7 |

### The amplitudes against DFT's forces

The displaced supercells also test the amplitudes. DFT's forces F do the work W = −F·u against the displacements u, which for harmonic motion is twice the energy E above rest. So 2E − W/2 is the quadratic part of DFT's energy, which should equal the potential's harmonic energy, and W/2 − E is the quartic part.

| T (K) | Pattern | Potential's harmonic energy (eV) | E, mean of the pair (eV) | W, mean of the pair (eV) | Quadratic part (eV) | Quartic part (eV) |
| --- | --- | --- | --- | --- | --- | --- |
| 0 | 1 | 1.722 | 2.263 | 4.439 | 2.307 | −0.044 |
| 0 | 2 | 1.722 | 2.041 | 4.078 | 2.042 | −0.002 |
| 0 | 3 | 1.722 | 2.257 | 4.478 | 2.275 | −0.018 |
| 300 | 1 | 3.119 | 4.469 | 8.566 | 4.656 | −0.186 |
| 300 | 2 | 3.119 | 4.049 | 7.984 | 4.107 | −0.058 |
| 300 | 3 | 3.119 | 4.551 | 9.324 | 4.441 | 0.110 |
| 600 | 1 | 5.475 | 8.014 | 16.009 | 8.023 | −0.009 |
| 600 | 2 | 5.475 | 7.294 | 15.085 | 7.044 | 0.249 |
| 600 | 3 | 5.475 | 8.650 | 19.644 | 7.478 | 1.172 |

The mean work over twice the potential's mean harmonic energy is r = 1.257 at 0 K, r = 1.382 at 300 K and r = 1.545 at 600 K. A ratio above 1, from either part, means that DFT's own amplitudes would be smaller. Their squares, and with them the shift, go as 1/√r at 0 K and nearer to 1/r when warm.

### Polar waves longer than the supercell

The Born charges haven't been calculated, so the part of the polar phonons whose waves are longer than the supercell isn't given. It would narrow the gap further.

### Thermal expansion

The gap's change with volume hasn't been calculated, so the shifts are at a fixed lattice.

### Error bars and the sum

The sampling error is the standard error over the patterns. The error from the choice of levels is the difference from the wide groups' mean shifts, of −76.7 meV at 0 K, −200.7 meV at 300 K and −289.6 meV at 600 K. The error from the size is the difference between the two supercells' wide groups at 300 K, |−200.7 − (−90.2)| = 110.5 meV, or that difference's standard error of 26.9 meV if it is more. It includes the smaller supercell's sampling noise and its coarser sum over the electrons' wave vectors, and tests no direction in which the two are equally long. At another temperature it is multiplied by the ratio of the wide groups' shifts, capped at 2. The error from the amplitudes is the shift times |1/√r − 1| at 0 K, and times |1/r − 1| above.

| T (K) | Sampling (meV) | Choice of levels (meV) | Supercell's size, by the wider groups (meV) | Amplitudes (meV) | In quadrature (meV) | DFT's restoring work over the harmonic one |
| --- | --- | --- | --- | --- | --- | --- |
| 0 | 100.7 | 271.7 | 42.2 | 37.7 | 295.2 | 1.26 |
| 300 | 49.0 | 445.6 | 110.5 | 178.8 | 495.1 | 1.38 |
| 600 | 51.7 | 450.8 | 159.5 | 261.1 | 547.3 | 1.54 |

| T (K) | In the supercell (meV) |
| --- | --- |
| 0 | −348 ± 295 |
| 300 | −646 ± 495 |
| 600, with strained bonds | −740 ± 547 |

Between 0 and 300 K the slope is (−646 − (−348))/300 = −0.993 meV/K. The patterns' own slopes in the supercell are −0.771, −1.340 and −0.869 meV/K, with a standard error of 0.176. The errors from the levels, the size and the amplitudes change between those temperatures by 0.580, 0.228 and 0.470 meV/K, and all four in quadrature give ±0.800 meV/K.

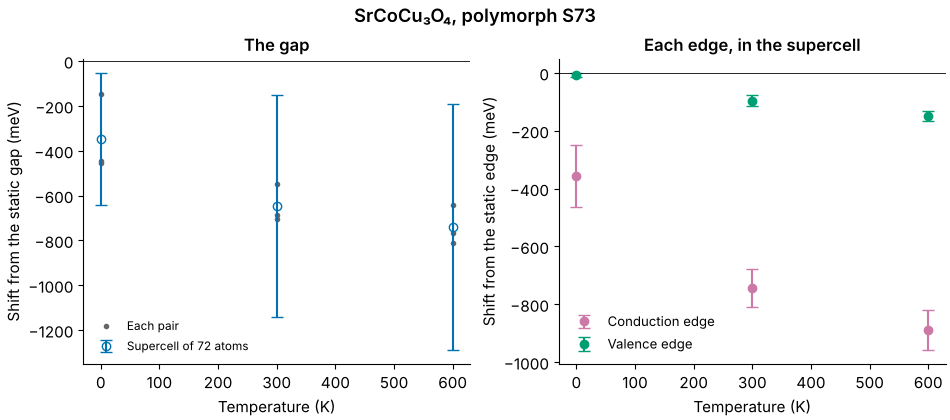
The gap's shift from its value with the atoms at rest, with its error bars (left), and each edge's shift in the main supercell, with its standard error (right). The harmonic points at 600 K have strained bonds.

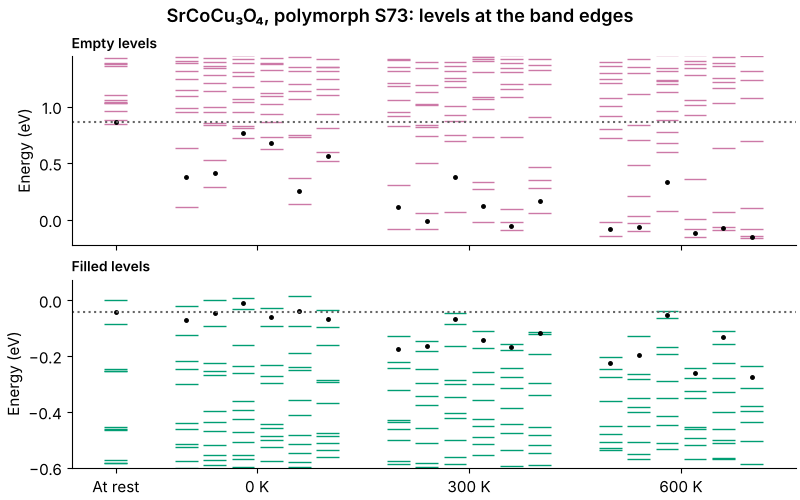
The levels at each band edge's wave vector in the main supercell, at rest and in each displaced arrangement that is used, measured from the highest filled level at rest. Black dots are the means that stand for the edges, and the dotted lines are those at rest.

### Limits

The whole shift at 300 K and at 600 K is over three quarters of the gap at rest. The treatment assumes a shift that is small beside the gap, so such a value is only formal. It shows a strong coupling, and isn't a prediction that the gap closes.

No bar covers the functional's error in the coupling. Self-trapping, spin disorder and spin–orbit coupling are left out. Each edge is followed at one wave vector and in one spin, and another may pass it.

12 of the supercell's 213 modes are imaginary or under 0.25 THz in the potential. They are given no amplitude, so their part of the harmonic shift is missing and no bar covers it.

The highest filled and the lowest empty level come within 0.15 eV of each other in 2 of 6 arrangements at 0 K, 6 of 6 arrangements at 300 K and 6 of 6 arrangements at 600 K. The least gap among them is 0.01 eV. So those rows are beyond what frozen displacements can describe well.

The potential has no minimum at this structure, as relaxing moved its atoms by up to 0.41 Å. Its curvatures were taken at DFT's positions, where its forces reach 1.21 eV/Å, and no dynamics was run in it. It has no spins.

At 0, 300 and 600 K DFT's restoring work is over 1.25 times the harmonic one. The amplitudes' error is then one-sided, towards a smaller shift. Rows where it is over 1.5 times are marked as strained. At 600 K the most shortened contact, O–Cu, closes from 2.25 to 1.57 Å.

The polar waves longer than the supercell are left out, and would narrow the gap further.

Thermal expansion is left out.

### Wall time and hardware

Phonons by finite displacements in PET-MAD, supercells of 72 and 36 atoms: 68 s of wall time on 16 virtual x86-64 CPUs (AMD EPYC), loading included
VASP, r²SCAN+rVV10+U with spin, self-consistent supercell of 72 atoms: 22 min of wall time in one run, on 60 virtual x86-64 CPUs of shared hosts
VASP, r²SCAN+rVV10+U with spin, self-consistent supercell of 72 atoms: a median of 42 min of wall time each (22 to 205 over 18 runs, to the nearest minute), on 16 virtual x86-64 CPUs of shared hosts
VASP, r²SCAN+rVV10+U with spin, self-consistent supercell of 36 atoms: a median of 6 min of wall time each (5 to 12 over 5 runs, to the nearest minute), on 16 virtual x86-64 CPUs of shared hosts
VASP, r²SCAN+rVV10+U with spin, the cell of 18 atoms on a 4×4×4 mesh: 7 min of wall time on 60 virtual x86-64 CPUs

## Absorption with the atoms in motion, of SrCoCu3O4 in polymorph S73

Structure: S73 (Cc), 18 atoms
Spins: parallel (Co↑, Co↑), held fully ordered at every temperature; U − J: Co 4 eV, from the calculation of the Hubbard U in polymorph S60

Displacing a supercell's atoms lets light drive transitions that the static crystal forbids, by momentum or by symmetry, and it shifts and smears the allowed ones. So the independent-particle spectrum of the main supercell of 72 atoms, from the calculation of the gap against temperature, is compared at rest and as displaced for 300 K. Each is VASP's, in r²SCAN+rVV10+U at the held density, on a 3×3×3 mesh of 14 distinct wave vectors, with Gaussians of 0.1 eV. It is used up to 4.84 eV, within which the empty bands cover every transition. The density comes from one wave vector and the mesh need not have the crystal's symmetry, so directions that should be alike can differ a little.

### At rest

The least gap on the mesh is 0.8428 eV. VASP printed these diagonal components:

```
  frequency dependent IMAGINARY DIELECTRIC FUNCTION (independent particle, no local field effects) density-density
     E(ev)      X         Y         Z
    0.000000   -0.000000   -0.000000   -0.000000
    0.100000    0.000000    0.000000    0.000000
    0.200000    0.000000    0.000000    0.000000
    0.300000    0.000000    0.000000    0.000000
    0.400000    0.000000    0.000000    0.000000
    0.500000    0.000003    0.000001    0.000001
    0.600000    0.000947    0.000307    0.000325
    0.700000    0.046945    0.016164    0.016820
    0.800000    0.402326    0.168965    0.168277
    0.900000    1.277938    0.728540    0.698925
    1.000000    2.848216    1.916107    1.802089
    1.100000    3.688947    3.314270    3.113624
    1.200000    3.328274    4.338022    4.211953
    1.300000    2.769103    4.387919    4.390304
    1.400000    3.063717    3.300806    3.305454
    1.500000    4.404415    3.085481    3.062390
    1.600000    4.620141    3.665112    3.659313
    1.700000    4.223085    4.144004    4.125361
    1.800000    3.642433    4.219275    4.158854
    1.900000    3.517623    4.260884    4.191670
    2.000000    3.226681    4.391173    4.303341
    2.100000    3.621290    4.705204    4.633615
    2.200000    3.902639    4.274101    4.266982
    2.300000    4.023316    3.887025    3.891746
    2.400000    4.110112    3.796562    3.798870
    2.500000    3.601898    3.814816    3.798169
    2.600000    2.845499    3.412391    3.385111
    2.700000    2.476879    2.708980    2.705891
    2.800000    2.422252    2.510804    2.512506
    2.900000    2.705329    2.707939    2.704067
    3.000000    3.251740    3.099730    3.101719
    3.100000    3.477286    3.281355    3.291490
    3.200000    3.469201    3.121982    3.134263
    3.300000    3.569609    2.950045    2.946877
    3.400000    3.965718    2.808496    2.782978
    3.500000    4.272109    2.690397    2.660684
    3.600000    4.414925    2.807151    2.798482
    3.700000    4.816939    3.369951    3.351632
    3.800000    5.102367    3.788113    3.769555
    3.900000    5.123594    3.863227    3.841363
    4.000000    5.157826    4.103559    4.085848
    4.100000    4.499329    3.862231    3.858112
    4.200000    3.796719    3.490421    3.493396
    4.300000    3.603909    3.511589    3.499436
    4.400000    3.366054    3.997454    3.971629
    4.500000    3.321748    4.343234    4.310871
    4.600000    3.416132    4.313218    4.293376
    4.700000    3.498159    4.515146    4.504557
    4.800000    3.524615    4.743839    4.724197
```

### At 300 K, pattern 1, forward

The least gap on the mesh is −0.0553 eV. VASP printed these diagonal components:

```
  frequency dependent IMAGINARY DIELECTRIC FUNCTION (independent particle, no local field effects) density-density
     E(ev)      X         Y         Z
    0.000000   -0.000000   -0.000000   -0.000000
    0.100000   16.273449   16.971614   18.791533
    0.200000    7.645824    6.295570    8.176401
    0.300000    4.358860    2.978446    4.059566
    0.400000    3.815173    2.337205    3.988873
    0.500000    3.082371    2.286686    4.223760
    0.600000    2.191477    2.000619    3.255515
    0.700000    2.221612    1.740507    2.315140
    0.800000    2.180152    1.465840    1.889325
    0.900000    1.875058    1.041879    1.635709
    1.000000    1.923119    1.223452    1.729201
    1.100000    2.206313    1.971464    1.821987
    1.200000    2.324869    2.657036    2.027230
    1.300000    2.293298    3.031275    2.531034
    1.400000    2.450798    3.309346    2.798161
    1.500000    2.757849    3.244276    3.139212
    1.600000    2.770065    3.070546    3.332752
    1.700000    2.690628    3.216046    3.250515
    1.800000    2.925509    3.325481    3.439937
    1.900000    3.107485    3.380276    3.521669
    2.000000    3.089853    3.315551    3.277587
    2.100000    2.885283    3.300783    3.143862
    2.200000    2.661907    3.450615    3.239375
    2.300000    2.750689    3.617644    3.323205
    2.400000    2.914736    3.628441    3.267985
    2.500000    2.994354    3.565380    3.261719
    2.600000    2.999404    3.354901    3.303733
    2.700000    2.939126    3.197166    3.336043
    2.800000    2.940485    3.145274    3.258408
    2.900000    3.095837    3.178026    3.141862
    3.000000    3.293826    3.227833    3.187437
    3.100000    3.419605    3.224911    3.222187
    3.200000    3.548893    3.101406    3.188192
    3.300000    3.708037    3.151065    3.290360
    3.400000    3.944039    3.223079    3.379268
    3.500000    4.277033    3.307879    3.369106
    3.600000    4.424597    3.527545    3.442002
    3.700000    4.564305    3.715771    3.620024
    3.800000    4.619884    3.808016    3.775218
    3.900000    4.773625    3.861880    3.880295
    4.000000    4.774041    3.892256    3.998439
    4.100000    4.496837    3.905441    4.084980
    4.200000    4.343876    3.897201    4.082025
    4.300000    4.110586    3.798674    4.100229
    4.400000    3.827623    3.861215    4.159154
    4.500000    3.611946    4.127352    4.264346
    4.600000    3.437205    4.221907    4.354949
    4.700000    3.446953    4.207103    4.324852
    4.800000    3.467640    4.226298    4.314000
```

### At 300 K, pattern 1, reversed

The least gap on the mesh is −0.0115 eV. VASP printed these diagonal components:

```
  frequency dependent IMAGINARY DIELECTRIC FUNCTION (independent particle, no local field effects) density-density
     E(ev)      X         Y         Z
    0.000000    0.000000   -0.000000    0.000000
    0.100000   26.370482   18.497450   20.193217
    0.200000   18.984285   13.572003   12.092645
    0.300000    8.721032    7.644187    5.537979
    0.400000    4.782714    4.064610    3.166128
    0.500000    3.353710    2.670832    2.464215
    0.600000    3.462443    2.231649    2.716054
    0.700000    4.082466    2.113472    3.227488
    0.800000    3.751064    2.021147    2.944812
    0.900000    3.362012    2.258567    3.197132
    1.000000    3.782396    2.697393    3.646534
    1.100000    2.906777    2.669419    3.136565
    1.200000    2.525218    2.741770    2.986583
    1.300000    2.904490    2.726487    2.955956
    1.400000    3.284161    2.562878    2.435145
    1.500000    3.358904    2.654774    2.236443
    1.600000    3.192509    2.681770    2.307509
    1.700000    3.234364    2.809933    2.414790
    1.800000    3.173239    3.050379    2.744736
    1.900000    2.952529    2.969951    2.730116
    2.000000    2.824028    2.958695    2.572592
    2.100000    2.841761    3.023566    2.520828
    2.200000    2.986832    2.990678    2.571537
    2.300000    3.220471    3.021036    2.756482
    2.400000    3.309228    3.176487    2.886075
    2.500000    3.111577    3.146051    2.897718
    2.600000    2.888988    2.885743    2.870041
    2.700000    2.957062    2.845031    2.771211
    2.800000    3.068171    2.820805    2.659256
    2.900000    3.015326    2.841734    2.603190
    3.000000    3.127878    3.065955    2.670385
    3.100000    3.314569    3.048485    2.735651
    3.200000    3.373030    3.034407    2.763422
    3.300000    3.524410    3.111864    2.906036
    3.400000    3.692327    3.278003    3.156340
    3.500000    3.952563    3.456021    3.349460
    3.600000    4.166301    3.578280    3.582192
    3.700000    4.317261    3.756146    3.767524
    3.800000    4.529573    3.825055    3.912992
    3.900000    4.718412    3.813946    3.964935
    4.000000    4.527946    3.854731    3.950527
    4.100000    4.215231    3.825803    4.029697
    4.200000    3.990134    3.826965    4.078358
    4.300000    3.806840    3.969474    4.094363
    4.400000    3.647034    4.104141    4.163617
    4.500000    3.522322    4.258150    4.310900
    4.600000    3.496806    4.412564    4.443708
    4.700000    3.461993    4.580744    4.467837
    4.800000    3.375066    4.540235    4.444453
```

### At 300 K, pattern 2, forward

The least gap on the mesh is 0.0283 eV. VASP printed these diagonal components:

```
  frequency dependent IMAGINARY DIELECTRIC FUNCTION (independent particle, no local field effects) density-density
     E(ev)      X         Y         Z
    0.000000   -0.000000   -0.000000   -0.000000
    0.100000    7.787784    6.087100   14.477607
    0.200000    7.658892    4.825501    9.969966
    0.300000    4.162369    2.523106    3.236773
    0.400000    2.398917    1.480610    1.500721
    0.500000    2.063894    0.894167    1.434217
    0.600000    1.947062    0.831673    1.399483
    0.700000    1.958876    1.046995    1.805770
    0.800000    2.075290    1.546069    2.212926
    0.900000    2.650579    2.357554    2.045430
    1.000000    2.648033    2.631205    2.240135
    1.100000    2.303972    2.720533    2.413414
    1.200000    2.180007    2.612500    2.191922
    1.300000    2.655513    2.595909    2.279008
    1.400000    3.115020    2.991182    2.752923
    1.500000    3.138277    3.497350    3.492514
    1.600000    3.187918    3.852215    4.058250
    1.700000    3.279806    3.946648    4.009888
    1.800000    3.436365    3.641594    3.754280
    1.900000    3.392817    3.510910    3.712128
    2.000000    3.259290    3.651838    3.655510
    2.100000    3.192028    3.572404    3.402126
    2.200000    3.210057    3.309734    3.080156
    2.300000    3.279774    3.269221    2.877747
    2.400000    3.298907    3.462399    2.858987
    2.500000    3.303162    3.588984    3.033943
    2.600000    3.173548    3.404298    3.139877
    2.700000    3.072207    3.128491    3.124579
    2.800000    3.170227    2.906089    3.086623
    2.900000    3.373070    2.906869    3.154038
    3.000000    3.558613    3.081016    3.253683
    3.100000    3.643616    3.120269    3.192242
    3.200000    3.751631    3.095245    3.121476
    3.300000    3.887764    3.175450    3.026402
    3.400000    4.112374    3.259919    3.006525
    3.500000    4.263358    3.305373    3.058491
    3.600000    4.283845    3.414652    3.162170
    3.700000    4.400018    3.632503    3.403392
    3.800000    4.468451    3.867302    3.632551
    3.900000    4.476225    3.998639    3.656594
    4.000000    4.317537    3.993508    3.792644
    4.100000    4.112339    3.982833    3.889656
    4.200000    3.885754    4.042212    3.892146
    4.300000    3.776383    4.044417    4.059908
    4.400000    3.702665    4.106404    4.196815
    4.500000    3.688051    4.207641    4.201599
    4.600000    3.650039    4.269903    4.287290
    4.700000    3.511620    4.387162    4.392817
    4.800000    3.484834    4.397277    4.303853
```

### At 300 K, pattern 2, reversed

The least gap on the mesh is 0.0108 eV. VASP printed these diagonal components:

```
  frequency dependent IMAGINARY DIELECTRIC FUNCTION (independent particle, no local field effects) density-density
     E(ev)      X         Y         Z
    0.000000   -0.000000    0.000000   -0.000000
    0.100000   14.863937   21.213109   12.249770
    0.200000   10.848486   10.323561    6.504210
    0.300000    5.922393    3.682035    3.020935
    0.400000    5.850568    3.259000    4.060915
    0.500000    7.494826    2.848426    5.960177
    0.600000    5.828097    2.256084    5.268557
    0.700000    4.445517    2.135778    3.709494
    0.800000    3.741267    2.029634    2.401352
    0.900000    2.621180    2.185801    1.891139
    1.000000    1.929914    2.098033    1.641717
    1.100000    1.780049    1.998704    1.650763
    1.200000    2.024380    2.365631    1.950036
    1.300000    2.123071    2.542371    1.995260
    1.400000    2.169684    2.452435    2.216956
    1.500000    2.261750    2.173008    2.312385
    1.600000    2.474437    2.224320    2.340851
    1.700000    2.798910    2.623844    2.480737
    1.800000    2.729116    3.119856    2.821176
    1.900000    2.638986    3.644206    3.001594
    2.000000    2.741461    3.734813    2.995650
    2.100000    2.951844    3.608556    2.949113
    2.200000    3.117970    3.362175    3.026555
    2.300000    3.239646    3.197190    3.211330
    2.400000    3.249237    3.022454    3.233741
    2.500000    3.199355    2.907723    3.339020
    2.600000    3.175934    2.871615    3.397690
    2.700000    3.199760    2.926656    3.361136
    2.800000    3.310957    3.070277    3.356565
    2.900000    3.641917    3.200476    3.467982
    3.000000    3.872947    3.243662    3.481016
    3.100000    3.814999    3.192848    3.475205
    3.200000    3.835274    3.258691    3.575947
    3.300000    3.944865    3.362489    3.564449
    3.400000    4.046827    3.405520    3.435672
    3.500000    3.960488    3.456041    3.496221
    3.600000    4.041175    3.582696    3.673465
    3.700000    4.375211    3.717486    3.878440
    3.800000    4.571573    3.769501    4.050676
    3.900000    4.497253    3.772366    4.067172
    4.000000    4.282678    3.812351    3.974765
    4.100000    4.233637    3.896575    3.975187
    4.200000    4.171559    3.927041    3.989035
    4.300000    3.952091    3.934356    3.996310
    4.400000    3.852118    3.990959    4.043330
    4.500000    3.740047    4.123675    4.118764
    4.600000    3.527029    4.216800    4.265952
    4.700000    3.517748    4.238306    4.279334
    4.800000    3.451543    4.233503    4.270877
```

### The onset and the weight

VASP's data file has the same curves more finely. Averaged over the three directions, over steps of 0.02 eV, and over each pair of arrangements, they are:

```
E (eV), at rest, pattern 1, pattern 2
0.02 0.0000 6.5334 3.9072
0.04 0.0000 12.2076 7.3916
0.06 0.0000 16.3803 10.1190
0.08 0.0000 18.7621 11.9040
0.10 0.0000 19.4301 12.7265
0.12 0.0000 18.7343 12.7046
0.14 0.0000 17.1500 12.0413
0.16 0.0000 15.1393 10.9647
0.18 0.0000 13.0619 9.6831
0.20 0.0000 11.1453 8.3599
0.22 0.0000 9.4991 7.1084
0.24 0.0000 8.1491 5.9980
0.26 0.0000 7.0726 5.0653
0.28 0.0000 6.2254 4.3233
0.30 0.0000 5.5584 3.7688
0.32 0.0000 5.0266 3.3872
0.34 0.0000 4.5945 3.1565
0.36 0.0000 4.2372 3.0499
0.38 0.0000 3.9401 3.0389
0.40 0.0000 3.6954 3.0941
0.42 0.0000 3.4978 3.1871
0.44 0.0000 3.3407 3.2908
0.46 0.0000 3.2150 3.3806
0.48 0.0000 3.1094 3.4367
0.50 0.0000 3.0138 3.4460
0.52 0.0000 2.9222 3.4042
0.54 0.0000 2.8343 3.3163
0.56 0.0001 2.7546 3.1954
0.58 0.0002 2.6896 3.0586
0.60 0.0005 2.6443 2.9228
0.62 0.0014 2.6199 2.8009
0.64 0.0033 2.6127 2.7001
0.66 0.0072 2.6155 2.6217
0.68 0.0144 2.6194 2.5627
0.70 0.0271 2.6159 2.5175
0.72 0.0476 2.5988 2.4801
0.74 0.0781 2.5647 2.4448
0.76 0.1207 2.5133 2.4086
0.78 0.1768 2.4480 2.3710
0.80 0.2475 2.3755 2.3348
0.82 0.3341 2.3052 2.3047
0.84 0.4390 2.2477 2.2853
0.86 0.5660 2.2126 2.2788
0.88 0.7196 2.2063 2.2830
0.90 0.9038 2.2300 2.2917
0.92 1.1199 2.2787 2.2967
0.94 1.3650 2.3422 2.2906
0.96 1.6317 2.4076 2.2702
0.98 1.9097 2.4627 2.2373
1.00 2.1883 2.4989 2.1983
1.02 2.4585 2.5134 2.1621
1.04 2.7147 2.5086 2.1363
1.06 2.9537 2.4914 2.1255
1.08 3.1734 2.4701 2.1297
1.10 3.3707 2.4527 2.1449
1.12 3.5422 2.4452 2.1650
1.14 3.6855 2.4509 2.1845
1.16 3.8008 2.4706 2.1998
1.18 3.8907 2.5027 2.2110
1.20 3.9581 2.5441 2.2209
1.22 4.0035 2.5903 2.2337
1.24 4.0225 2.6366 2.2533
1.26 4.0070 2.6786 2.2820
1.28 3.9490 2.7134 2.3200
1.30 3.8468 2.7399 2.3655
1.32 3.7086 2.7589 2.4159
1.34 3.5534 2.7724 2.4682
1.36 3.4066 2.7832 2.5200
1.38 3.2923 2.7941 2.5696
1.40 3.2268 2.8069 2.6162
1.42 3.2151 2.8226 2.6595
1.44 3.2514 2.8411 2.6999
1.46 3.3233 2.8612 2.7381
1.48 3.4161 2.8811 2.7753
1.50 3.5174 2.8982 2.8126
1.52 3.6187 2.9100 2.8514
1.54 3.7161 2.9146 2.8921
1.56 3.8090 2.9118 2.9350
1.58 3.8976 2.9034 2.9790
1.60 3.9810 2.8927 3.0229
1.62 4.0556 2.8841 3.0649
1.64 4.1158 2.8820 3.1036
1.66 4.1557 2.8896 3.1377
1.68 4.1714 2.9080 3.1664
1.70 4.1629 2.9365 3.1896
1.72 4.1347 2.9723 3.2076
1.74 4.0955 3.0115 3.2211
1.76 4.0556 3.0498 3.2317
1.78 4.0245 3.0833 3.2409
1.80 4.0078 3.1093 3.2505
1.82 4.0046 3.1261 3.2616
1.84 4.0089 3.1334 3.2745
1.86 4.0120 3.1322 3.2888
1.88 4.0064 3.1239 3.3033
1.90 3.9896 3.1101 3.3166
1.92 3.9650 3.0923 3.3274
1.94 3.9417 3.0717 3.3351
1.96 3.9304 3.0497 3.3395
1.98 3.9400 3.0274 3.3410
2.00 3.9753 3.0066 3.3396
2.02 4.0345 2.9884 3.3352
2.04 4.1105 2.9739 3.3272
2.06 4.1918 2.9634 3.3152
2.08 4.2651 2.9565 3.2990
2.10 4.3181 2.9529 3.2792
2.12 4.3417 2.9521 3.2570
2.14 4.3318 2.9541 3.2345
2.16 4.2903 2.9596 3.2137
2.18 4.2251 2.9693 3.1967
2.20 4.1480 2.9838 3.1848
2.22 4.0721 3.0036 3.1782
2.24 4.0088 3.0282 3.1760
2.26 3.9650 3.0563 3.1767
2.28 3.9417 3.0859 3.1782
2.30 3.9346 3.1147 3.1791
2.32 3.9359 3.1406 3.1789
2.34 3.9377 3.1619 3.1783
2.36 3.9338 3.1783 3.1787
2.38 3.9215 3.1898 3.1816
2.40 3.9015 3.1969 3.1878
2.42 3.8762 3.1999 3.1969
2.44 3.8481 3.1984 3.2075
2.46 3.8177 3.1919 3.2174
2.48 3.7825 3.1799 3.2248
2.50 3.7372 3.1625 3.2284
2.52 3.6752 3.1408 3.2279
2.54 3.5911 3.1166 3.2236
2.56 3.4832 3.0922 3.2159
2.58 3.3549 3.0698 3.2058
2.60 3.2142 3.0507 3.1938
2.62 3.0712 3.0358 3.1808
2.64 2.9361 3.0249 3.1677
2.66 2.8159 3.0172 3.1554
2.68 2.7143 3.0118 3.1445
2.70 2.6317 3.0076 3.1357
2.72 2.5671 3.0039 3.1297
2.74 2.5196 2.9998 3.1274
2.76 2.4893 2.9949 3.1297
2.78 2.4770 2.9889 3.1373
2.80 2.4829 2.9821 3.1505
2.82 2.5056 2.9751 3.1694
2.84 2.5422 2.9695 3.1938
2.86 2.5890 2.9673 3.2230
2.88 2.6438 2.9703 3.2558
2.90 2.7064 2.9798 3.2907
2.92 2.7782 2.9960 3.3254
2.94 2.8611 3.0179 3.3573
2.96 2.9544 3.0435 3.3838
2.98 3.0535 3.0701 3.4031
3.00 3.1503 3.0953 3.4147
3.02 3.2349 3.1172 3.4190
3.04 3.2988 3.1347 3.4178
3.06 3.3378 3.1475 3.4136
3.08 3.3528 3.1560 3.4092
3.10 3.3494 3.1607 3.4067
3.12 3.3345 3.1625 3.4078
3.14 3.3142 3.1625 3.4125
3.16 3.2917 3.1622 3.4202
3.18 3.2677 3.1635 3.4296
3.20 3.2417 3.1686 3.4397
3.22 3.2149 3.1792 3.4498
3.24 3.1897 3.1963 3.4600
3.26 3.1701 3.2201 3.4705
3.28 3.1587 3.2493 3.4818
3.30 3.1559 3.2821 3.4936
3.32 3.1598 3.3161 3.5056
3.34 3.1667 3.3499 3.5170
3.36 3.1740 3.3826 3.5274
3.38 3.1802 3.4142 3.5365
3.40 3.1857 3.4456 3.5444
3.42 3.1913 3.4776 3.5519
3.44 3.1969 3.5110 3.5596
3.46 3.2019 3.5461 3.5683
3.48 3.2054 3.5823 3.5783
3.50 3.2078 3.6186 3.5901
3.52 3.2118 3.6542 3.6041
3.54 3.2220 3.6883 3.6206
3.56 3.2440 3.7213 3.6404
3.58 3.2828 3.7538 3.6644
3.60 3.3415 3.7869 3.6934
3.62 3.4202 3.8211 3.7277
3.64 3.5160 3.8563 3.7672
3.66 3.6236 3.8914 3.8106
3.68 3.7357 3.9253 3.8560
3.70 3.8457 3.9566 3.9010
3.72 3.9477 3.9850 3.9434
3.74 4.0380 4.0106 3.9813
3.76 4.1142 4.0342 4.0136
3.78 4.1748 4.0567 4.0396
3.80 4.2190 4.0784 4.0597
3.82 4.2467 4.0997 4.0738
3.84 4.2601 4.1200 4.0824
3.86 4.2643 4.1389 4.0856
3.88 4.2671 4.1554 4.0839
3.90 4.2769 4.1686 4.0778
3.92 4.3000 4.1776 4.0686
3.94 4.3370 4.1819 4.0576
3.96 4.3821 4.1811 4.0465
3.98 4.4235 4.1756 4.0367
4.00 4.4471 4.1661 4.0291
4.02 4.4404 4.1537 4.0239
4.04 4.3961 4.1394 4.0208
4.06 4.3143 4.1240 4.0189
4.08 4.2024 4.1084 4.0173
4.10 4.0731 4.0931 4.0150
4.12 3.9414 4.0788 4.0113
4.14 3.8210 4.0660 4.0062
4.16 3.7214 4.0549 3.9997
4.18 3.6464 4.0452 3.9924
4.20 3.5947 4.0364 3.9846
4.22 3.5614 4.0275 3.9772
4.24 3.5413 4.0175 3.9707
4.26 3.5309 4.0060 3.9655
4.28 3.5296 3.9932 3.9621
4.30 3.5392 3.9801 3.9607
4.32 3.5622 3.9684 3.9614
4.34 3.6000 3.9597 3.9642
4.36 3.6515 3.9553 3.9688
4.38 3.7128 3.9558 3.9749
4.40 3.7783 3.9607 3.9821
4.42 3.8415 3.9692 3.9895
4.44 3.8972 3.9800 3.9967
4.46 3.9416 3.9919 4.0031
4.48 3.9728 4.0041 4.0086
4.50 3.9913 4.0158 4.0133
4.52 3.9992 4.0267 4.0174
4.54 4.0004 4.0367 4.0214
4.56 3.9994 4.0457 4.0257
4.58 4.0008 4.0538 4.0306
4.60 4.0081 4.0611 4.0362
4.62 4.0239 4.0675 4.0423
4.64 4.0493 4.0729 4.0482
4.66 4.0839 4.0771 4.0528
4.68 4.1261 4.0800 4.0551
4.70 4.1726 4.0815 4.0543
4.72 4.2193 4.0814 4.0504
4.74 4.2615 4.0796 4.0439
4.76 4.2955 4.0758 4.0364
4.78 4.3187 4.0697 4.0292
4.80 4.3301 4.0611 4.0238
4.82 4.3299 4.0503 4.0208
```

Each is summed from zero, a row standing for 0.01 eV on either side, and the table gives the photon energy by which the area reaches each value. Areas are used since the mesh leaves spikes in the curve itself.

| Area under ε₂ from zero (eV) | Reached at rest by (eV) | At 300 K, pattern 1 (eV) | At 300 K, pattern 2 (eV) | Shift (meV) |
| --- | --- | --- | --- | --- |
| 0.01 | 0.792 | 0.012 | 0.013 | −780 ± 1 |
| 0.03 | 0.850 | 0.015 | 0.018 | −834 ± 2 |
| 0.1 | 0.933 | 0.025 | 0.033 | −904 ± 4 |
| 0.3 | 1.035 | 0.044 | 0.057 | −984 ± 6 |
| 1 | 1.233 | 0.086 | 0.116 | −1132 ± 15 |
| 3 | 1.764 | 0.213 | 0.460 | −1428 ± 124 |

The area in each window, in eV, shows how the motion changes the absorption there.

| Window (eV) | At rest | At 300 K |
| --- | --- | --- |
| 0.0 to 0.5 | 0.0000 | 3.7802 ± 0.6440 |
| 0.5 to 1.0 | 0.2162 | 1.2738 ± 0.0162 |
| 1.0 to 1.5 | 1.7325 | 1.2533 ± 0.0713 |
| 1.5 to 2.0 | 1.9909 | 1.5444 ± 0.0428 |
| 2.0 to 2.5 | 2.0198 | 1.5723 ± 0.0390 |
| 2.5 to 3.0 | 1.4420 | 1.5610 ± 0.0479 |
| 3.0 to 3.5 | 1.6151 | 1.6897 ± 0.0488 |
| 3.5 to 4.0 | 1.9504 | 1.9726 ± 0.0177 |
| 4.0 to 4.5 | 1.9206 | 2.0056 ± 0.0096 |

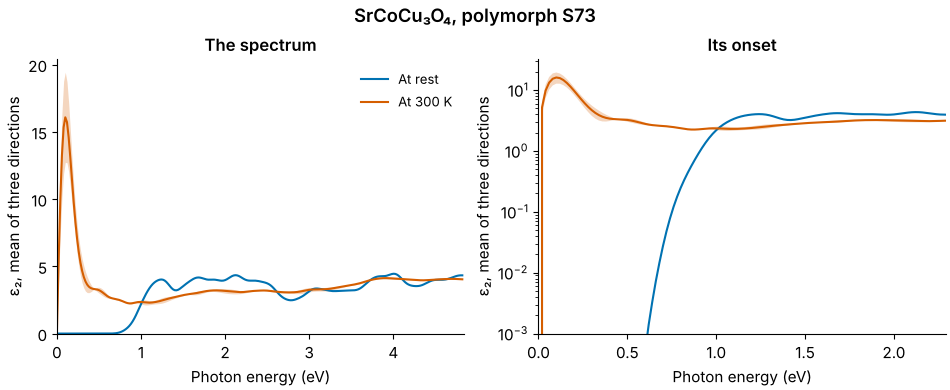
The imaginary part of the permittivity in a supercell of 72 atoms, at rest and displaced as at 300 K, on a linear and a logarithmic scale. The shading spans the two pairs of arrangements. Both curves have the same Gaussian smearing of 0.1 eV.

### Limits

In 4 of the 4 displaced arrangements the gap closes to 0.2 eV or less. Transitions across it, and among the levels that the smearing partly fills, give the weight near zero energy, which is beyond what frozen displacements can describe. The shifts count that weight, so they are only formal, and their bars don't cover this.

The mesh's least gap at rest is 0.84 eV, against 0.84 eV at the wave vectors where the gap's shift is followed. A mesh this coarse can leave false peaks in either curve, and no finer one was tried.

The smallest areas can follow the smearing's tail and each arrangement's outermost levels, whose least gaps on the mesh are −0.06, −0.01, 0.03 and 0.01 eV. Those depend on the supercell's size, so these shifts aren't the gap's.

Electrons and holes don't interact, the gap is that of r²SCAN+rVV10+U, and spin–orbit coupling, thermal expansion and polar waves longer than the supercell are left out.

The bars are half the difference between two pairs of arrangements, and at least one in the last digit. They cover sampling alone, and two pairs can agree by chance.

The displacements are those of PET-MAD's harmonic phonons, and DFT's restoring work on them is 1.38 times the harmonic one.

### Wall time and hardware

VASP, r²SCAN+rVV10+U with spin, self-consistent density and optical spectrum of a supercell of 72 atoms: a median of 80 min of wall time each (65 to 142 over 5 runs, to the nearest minute), on 60 virtual x86-64 CPUs of shared hosts, with one rank on each or on every other one
The supercells ran on VASP 6.6.1, in the patched builds r8 and r10

## Molecular dynamics of SrCoCu3O4, polymorph S73

Classical molecular dynamics in a learned interatomic potential, by velocity Verlet with stochastic rescaling of the velocities and of the cell, which sample the constant-temperature, constant-pressure ensemble. It asks whether the structure survives heat, where it melts, and how its atoms move. The nuclei are classical, which overstates the heat capacity and the expansion of light or stiffly bound atoms near room temperature, and understates their motion. The potential has no explicit electrons or spins. The runs last tens of picoseconds in small boxes, so surviving them shows that nothing happens quickly, and says nothing of slow decomposition.

### The box

Relaxed again in the learned potential, the cell has 18 atoms, with a = 6.256, b = 6.479 and c = 6.479 Å, α = 89.2°, β = 90.3° and γ = 90.3°. Its volume is 14.587 Å³ per atom, 5.0% more than in r²SCAN+rVV10. This is the smallest cell with its shortest edges, and all directions below refer to it.

| Atom | Element | x | y | z |
| --- | --- | --- | --- | --- |
| 1 | O | 0.1191 | 0.0523 | 0.2593 |
| 2 | O | 0.3753 | 0.2545 | 0.6726 |
| 3 | O | 0.6191 | 0.2593 | 0.0523 |
| 4 | O | 0.2192 | 0.7284 | 0.8992 |
| 5 | O | 0.8753 | 0.6726 | 0.2545 |
| 6 | O | 0.8844 | 0.3113 | 0.6918 |
| 7 | O | 0.7192 | 0.8992 | 0.7284 |
| 8 | O | 0.3844 | 0.6918 | 0.3113 |
| 9 | Co | 0.6285 | 0.1645 | 0.7684 |
| 10 | Co | 0.1285 | 0.7684 | 0.1645 |
| 11 | Cu | 0.3711 | 0.1640 | 0.1681 |
| 12 | Cu | 0.3731 | 0.4603 | 0.4794 |
| 13 | Cu | 0.8731 | 0.4794 | 0.4603 |
| 14 | Cu | 0.5729 | 0.8087 | 0.4993 |
| 15 | Cu | 0.8711 | 0.1681 | 0.1640 |
| 16 | Cu | 0.0729 | 0.4993 | 0.8087 |
| 17 | Sr | 0.5978 | 0.6331 | 0.9894 |
| 18 | Sr | 0.0978 | 0.9894 | 0.6331 |

It was repeated 3×2×2 times, which gives 216 atoms and a box 13.0 Å wide at its narrowest. The time step was 2 fs, set by the lightest atom.

### Heating until it flows

Three independent runs began at 100 K and were heated at 20 K/ps at zero pressure, with the cell free to change size and shape. The first run's table has every element. Each row is a mean over 2 ps. An element's order is the projection of its 20 strongest Bragg amplitudes on those of the crystal at rest, Re Σ F(hkl) F₀(hkl)* / Σ |F₀(hkl)|². Vibration lowers it gently, and melting takes it to 0. Its move is the mean squared shift, in Å², of its atoms' mean positions since two rows before. The order counts as lost from where its mean over the atoms stays under 0.25, which sliding layers or turning groups can bring about too. The box flows from where every element's move stays over 1.5 Å².

| T (K) | Enthalpy (meV/atom) | V (Å³/atom) | O order | Co order | Cu order | Sr order | Mean order | O move | Co move | Cu move | Sr move |
| --- | --- | --- | --- | --- | --- | --- | --- | --- | --- | --- | --- |
| 120 | 0.0 | 14.612 | 0.98 | 0.99 | 0.98 | 0.99 | 0.98 | 0.00 | 0.00 | 0.00 | 0.00 |
| 160 | 11.2 | 14.588 | 0.97 | 0.99 | 0.98 | 0.98 | 0.97 | 0.00 | 0.00 | 0.00 | 0.00 |
| 200 | 19.8 | 14.623 | 0.96 | 0.99 | 0.96 | 0.97 | 0.96 | 0.00 | 0.00 | 0.00 | 0.00 |
| 240 | 31.3 | 14.572 | 0.95 | 0.98 | 0.96 | 0.97 | 0.96 | 0.00 | 0.00 | 0.00 | 0.00 |
| 280 | 40.6 | 14.639 | 0.95 | 0.98 | 0.96 | 0.97 | 0.96 | 0.00 | 0.00 | 0.00 | 0.00 |
| 320 | 52.3 | 14.715 | 0.94 | 0.98 | 0.95 | 0.97 | 0.95 | 0.00 | 0.00 | 0.00 | 0.00 |
| 360 | 66.5 | 14.712 | 0.94 | 0.98 | 0.95 | 0.97 | 0.95 | 0.00 | 0.00 | 0.00 | 0.00 |
| 400 | 71.7 | 14.630 | 0.93 | 0.97 | 0.94 | 0.96 | 0.94 | 0.00 | 0.00 | 0.00 | 0.00 |
| 440 | 85.3 | 14.726 | 0.92 | 0.97 | 0.92 | 0.96 | 0.93 | 0.00 | 0.00 | 0.00 | 0.01 |
| 480 | 87.6 | 14.644 | 0.92 | 0.97 | 0.93 | 0.95 | 0.93 | 0.00 | 0.00 | 0.00 | 0.00 |
| 520 | 109.1 | 14.611 | 0.91 | 0.96 | 0.92 | 0.95 | 0.93 | 0.01 | 0.00 | 0.01 | 0.00 |
| 560 | 121.1 | 14.528 | 0.90 | 0.96 | 0.91 | 0.95 | 0.91 | 0.02 | 0.00 | 0.02 | 0.01 |
| 600 | 130.0 | 14.529 | 0.89 | 0.96 | 0.89 | 0.94 | 0.90 | 0.01 | 0.00 | 0.01 | 0.00 |
| 640 | 142.2 | 14.571 | 0.88 | 0.95 | 0.90 | 0.94 | 0.90 | 0.01 | 0.00 | 0.00 | 0.00 |
| 680 | 151.2 | 14.668 | 0.88 | 0.95 | 0.90 | 0.94 | 0.90 | 0.01 | 0.00 | 0.01 | 0.01 |
| 720 | 163.4 | 14.663 | 0.87 | 0.94 | 0.88 | 0.93 | 0.89 | 0.00 | 0.00 | 0.00 | 0.00 |
| 760 | 173.6 | 14.695 | 0.86 | 0.94 | 0.87 | 0.92 | 0.88 | 0.01 | 0.00 | 0.01 | 0.00 |
| 800 | 186.7 | 14.716 | 0.85 | 0.94 | 0.87 | 0.92 | 0.88 | 0.01 | 0.00 | 0.01 | 0.00 |
| 840 | 210.7 | 14.706 | 0.83 | 0.93 | 0.83 | 0.92 | 0.85 | 0.01 | 0.00 | 0.01 | 0.00 |
| 880 | 221.0 | 14.838 | 0.83 | 0.92 | 0.82 | 0.89 | 0.84 | 0.01 | 0.01 | 0.01 | 0.01 |
| 920 | 226.4 | 14.760 | 0.81 | 0.92 | 0.80 | 0.90 | 0.83 | 0.02 | 0.01 | 0.04 | 0.01 |
| 960 | 233.8 | 14.666 | 0.80 | 0.92 | 0.81 | 0.90 | 0.83 | 0.02 | 0.01 | 0.01 | 0.01 |
| 1000 | 251.0 | 14.701 | 0.79 | 0.92 | 0.80 | 0.89 | 0.82 | 0.03 | 0.01 | 0.04 | 0.02 |
| 1040 | 250.3 | 14.697 | 0.79 | 0.92 | 0.80 | 0.91 | 0.82 | 0.02 | 0.01 | 0.01 | 0.01 |
| 1080 | 273.7 | 14.636 | 0.77 | 0.90 | 0.76 | 0.89 | 0.79 | 0.02 | 0.01 | 0.03 | 0.02 |
| 1120 | 276.8 | 14.681 | 0.78 | 0.90 | 0.78 | 0.86 | 0.80 | 0.03 | 0.01 | 0.02 | 0.02 |
| 1160 | 290.6 | 14.635 | 0.76 | 0.90 | 0.74 | 0.87 | 0.78 | 0.02 | 0.01 | 0.03 | 0.01 |
| 1200 | 293.1 | 14.612 | 0.75 | 0.90 | 0.73 | 0.88 | 0.78 | 0.04 | 0.01 | 0.04 | 0.02 |
| 1240 | 303.0 | 14.741 | 0.75 | 0.90 | 0.73 | 0.87 | 0.77 | 0.05 | 0.02 | 0.05 | 0.02 |
| 1280 | 338.2 | 14.639 | 0.70 | 0.88 | 0.68 | 0.87 | 0.73 | 0.06 | 0.03 | 0.06 | 0.02 |
| 1320 | 342.8 | 14.739 | 0.71 | 0.89 | 0.72 | 0.86 | 0.75 | 0.04 | 0.01 | 0.05 | 0.02 |
| 1360 | 341.2 | 14.933 | 0.74 | 0.89 | 0.73 | 0.85 | 0.77 | 0.06 | 0.02 | 0.05 | 0.02 |
| 1400 | 364.9 | 14.903 | 0.70 | 0.87 | 0.69 | 0.86 | 0.73 | 0.05 | 0.02 | 0.07 | 0.03 |
| 1440 | 382.5 | 14.831 | 0.69 | 0.88 | 0.70 | 0.86 | 0.73 | 0.06 | 0.02 | 0.11 | 0.04 |
| 1480 | 411.4 | 14.824 | 0.58 | 0.82 | 0.55 | 0.80 | 0.62 | 0.21 | 0.06 | 0.42 | 0.05 |
| 1520 | 437.5 | 14.868 | 0.50 | 0.79 | 0.49 | 0.76 | 0.56 | 0.30 | 0.08 | 0.54 | 0.11 |
| 1560 | 454.2 | 14.961 | 0.50 | 0.78 | 0.49 | 0.77 | 0.56 | 0.33 | 0.09 | 0.66 | 0.11 |
| 1600 | 460.8 | 14.934 | 0.43 | 0.75 | 0.44 | 0.68 | 0.50 | 0.68 | 0.22 | 1.65 | 0.21 |
| 1640 | 501.2 | 15.191 | 0.27 | 0.65 | 0.33 | 0.62 | 0.37 | 1.45 | 0.35 | 2.42 | 0.54 |
| 1680 | 527.5 | 15.118 | 0.13 | 0.46 | 0.18 | 0.38 | 0.21 | 3.01 | 1.42 | 2.95 | 1.95 |
| 1720 | 576.5 | 15.322 | 0.03 | 0.24 | 0.05 | 0.12 | 0.07 | 4.36 | 2.22 | 4.84 | 3.78 |
| 1760 | 618.7 | 15.793 | 0.01 | 0.16 | 0.00 | 0.07 | 0.03 | 5.69 | 3.87 | 8.83 | 5.02 |
| 1800 | 615.5 | 15.266 | -0.01 | 0.08 | 0.01 | 0.02 | 0.01 | 6.66 | 5.00 | 9.42 | 4.12 |
| 1840 | 623.7 | 15.514 | -0.02 | 0.03 | 0.01 | 0.07 | 0.01 | 8.10 | 3.82 | 8.64 | 4.44 |
| 1880 | 659.9 | 15.545 | 0.01 | -0.01 | 0.00 | 0.00 | 0.00 | 9.73 | 4.49 | 11.58 | 4.62 |

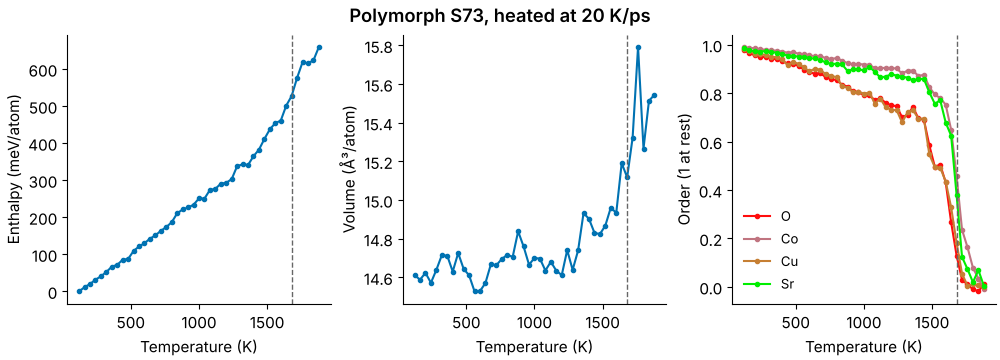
The enthalpy (from the first point), volume and each element's order as polymorph S73 is heated at 20 K/ps in the learned potential. The dashed line, at 1680 K, is where the order's mean over the atoms falls under 0.25 for good.

Heated at 20 K/ps, the crystal lost its order at about 1680 K, and all its atoms flowed from about 1720 K. A perfect crystal with no surface superheats at this rate, so it would melt below where it flowed.

Another run, with the order's mean over the atoms, and the least move among the elements:

| T (K) | Enthalpy (meV/atom) | V (Å³/atom) | Mean order | Move |
| --- | --- | --- | --- | --- |
| 120 | 0.0 | 14.593 | 0.98 | 0.00 |
| 160 | 10.6 | 14.615 | 0.98 | 0.00 |
| 200 | 19.5 | 14.611 | 0.97 | 0.00 |
| 240 | 30.9 | 14.674 | 0.97 | 0.00 |
| 280 | 40.2 | 14.631 | 0.96 | 0.00 |
| 320 | 53.7 | 14.585 | 0.96 | 0.00 |
| 360 | 63.6 | 14.569 | 0.95 | 0.00 |
| 400 | 70.9 | 14.631 | 0.94 | 0.00 |
| 440 | 85.9 | 14.585 | 0.93 | 0.00 |
| 480 | 98.3 | 14.557 | 0.92 | 0.00 |
| 520 | 108.5 | 14.612 | 0.92 | 0.00 |
| 560 | 124.8 | 14.691 | 0.90 | 0.00 |
| 600 | 123.7 | 14.800 | 0.91 | 0.00 |
| 640 | 138.8 | 14.722 | 0.90 | 0.00 |
| 680 | 153.1 | 14.764 | 0.89 | 0.00 |
| 720 | 161.6 | 14.635 | 0.88 | 0.00 |
| 760 | 175.0 | 14.674 | 0.87 | 0.00 |
| 800 | 192.9 | 14.783 | 0.87 | 0.00 |
| 840 | 196.7 | 14.648 | 0.86 | 0.00 |
| 880 | 207.4 | 14.651 | 0.86 | 0.00 |
| 920 | 226.8 | 14.711 | 0.82 | 0.01 |
| 960 | 233.5 | 14.618 | 0.83 | 0.00 |
| 1000 | 241.3 | 14.600 | 0.83 | 0.01 |
| 1040 | 257.4 | 14.694 | 0.81 | 0.01 |
| 1080 | 263.5 | 14.820 | 0.82 | 0.00 |
| 1120 | 288.4 | 14.823 | 0.79 | 0.01 |
| 1160 | 291.6 | 14.923 | 0.77 | 0.01 |
| 1200 | 318.9 | 14.938 | 0.76 | 0.02 |
| 1240 | 322.8 | 14.861 | 0.75 | 0.02 |
| 1280 | 344.1 | 14.840 | 0.75 | 0.02 |
| 1320 | 347.3 | 14.899 | 0.73 | 0.03 |
| 1360 | 365.1 | 14.765 | 0.70 | 0.04 |
| 1400 | 390.7 | 14.898 | 0.67 | 0.03 |
| 1440 | 394.9 | 14.908 | 0.66 | 0.06 |
| 1480 | 386.0 | 14.873 | 0.72 | 0.05 |
| 1520 | 403.7 | 14.896 | 0.69 | 0.03 |
| 1560 | 422.5 | 14.909 | 0.64 | 0.04 |
| 1600 | 459.4 | 14.901 | 0.51 | 0.16 |
| 1640 | 505.0 | 15.243 | 0.43 | 0.36 |
| 1680 | 551.6 | 15.455 | 0.26 | 1.16 |
| 1720 | 571.0 | 15.525 | 0.09 | 2.71 |
| 1760 | 580.6 | 15.323 | 0.02 | 3.88 |
| 1800 | 615.7 | 15.508 | 0.00 | 5.22 |
| 1840 | 652.3 | 15.558 | 0.00 | 4.81 |
| 1880 | 677.7 | 15.571 | 0.02 | 5.80 |

Another run, with the order's mean over the atoms, and the least move among the elements:

| T (K) | Enthalpy (meV/atom) | V (Å³/atom) | Mean order | Move |
| --- | --- | --- | --- | --- |
| 120 | 0.0 | 14.578 | 0.99 | 0.00 |
| 160 | 9.3 | 14.620 | 0.98 | 0.00 |
| 200 | 20.8 | 14.619 | 0.97 | 0.00 |
| 240 | 30.6 | 14.525 | 0.97 | 0.00 |
| 280 | 40.6 | 14.523 | 0.96 | 0.00 |
| 320 | 53.4 | 14.624 | 0.96 | 0.00 |
| 360 | 60.4 | 14.610 | 0.95 | 0.00 |
| 400 | 73.2 | 14.650 | 0.94 | 0.00 |
| 440 | 85.0 | 14.686 | 0.93 | 0.00 |
| 480 | 93.6 | 14.664 | 0.92 | 0.00 |
| 520 | 106.3 | 14.557 | 0.92 | 0.00 |
| 560 | 109.2 | 14.519 | 0.91 | 0.00 |
| 600 | 128.9 | 14.482 | 0.90 | 0.00 |
| 640 | 134.2 | 14.560 | 0.90 | 0.00 |
| 680 | 150.1 | 14.568 | 0.90 | 0.00 |
| 720 | 156.0 | 14.616 | 0.89 | 0.00 |
| 760 | 176.7 | 14.696 | 0.87 | 0.00 |
| 800 | 188.4 | 14.777 | 0.87 | 0.00 |
| 840 | 196.1 | 14.677 | 0.86 | 0.00 |
| 880 | 216.3 | 14.660 | 0.84 | 0.01 |
| 920 | 228.5 | 14.813 | 0.83 | 0.01 |
| 960 | 241.5 | 14.765 | 0.82 | 0.01 |
| 1000 | 233.6 | 14.633 | 0.81 | 0.01 |
| 1040 | 259.8 | 14.803 | 0.82 | 0.02 |
| 1080 | 264.2 | 14.752 | 0.80 | 0.01 |
| 1120 | 281.7 | 14.705 | 0.79 | 0.01 |
| 1160 | 306.4 | 14.636 | 0.77 | 0.01 |
| 1200 | 310.2 | 14.802 | 0.76 | 0.01 |
| 1240 | 315.6 | 14.800 | 0.75 | 0.02 |
| 1280 | 318.9 | 14.820 | 0.78 | 0.01 |
| 1320 | 356.5 | 14.974 | 0.75 | 0.02 |
| 1360 | 348.8 | 14.739 | 0.74 | 0.02 |
| 1400 | 368.9 | 14.874 | 0.68 | 0.03 |
| 1440 | 383.9 | 14.908 | 0.65 | 0.04 |
| 1480 | 438.4 | 14.873 | 0.59 | 0.08 |
| 1520 | 450.9 | 15.180 | 0.59 | 0.06 |
| 1560 | 451.2 | 15.029 | 0.57 | 0.07 |
| 1600 | 471.8 | 15.031 | 0.49 | 0.14 |
| 1640 | 484.9 | 15.282 | 0.46 | 0.14 |
| 1680 | 544.9 | 15.499 | 0.37 | 0.34 |
| 1720 | 569.1 | 15.192 | 0.18 | 0.91 |
| 1760 | 616.2 | 15.605 | 0.04 | 3.27 |
| 1800 | 615.8 | 15.219 | 0.00 | 6.00 |
| 1840 | 637.0 | 15.591 | 0.01 | 5.32 |
| 1880 | 658.2 | 15.912 | 0.01 | 6.43 |
| 1920 | 671.1 | 16.043 | -0.01 | 5.87 |

Read in the same way, the runs give:

| Run | Order lost (K) | Flows (K) |
| --- | --- | --- |
| 1 | 1680 | 1720 |
| 2 | 1720 | 1720 |
| 3 | 1720 | 1760 |

Over 3 independent heating runs the order was lost at 1707 ± 20 K. That error is the runs' scatter, and leaves out the potential's own. It is the standard error of the mean, or half the step between rows if that is larger.

### The crystal beside its own melt

A second copy of the box was melted, and cooled to 1200 K. That melt and the crystal were each followed there for 8 ps at zero pressure. The enthalpy is from the crystal at rest. Errors are from five blocks, and are doubled, since blocks so short are correlated.

|  | Enthalpy (meV/atom) | V (Å³/atom) |
| --- | --- | --- |
| Crystal | 347.3 ± 9.7 | 14.897 ± 0.019 |
| Melt | 425.7 ± 4.0 | 15.058 ± 0.096 |

So the heat of melting at that temperature is 425.7 − 347.3 = 78 ± 10 meV per atom, and the volume changes by 15.058/14.897 − 1 = 1%. A melt that is thick at that temperature may not have had time to settle, which those errors leave out.

A surface takes away the barrier to melting, so such a melt was stacked on a slab of the crystal 26.3 Å thick, cut across the b axis where that leaves the least dipole. That gave 648 atoms, 41.1 Å long, with two interfaces of 240 Å². Copies settled for 4 ps at each temperature and then ran for 40 ps at zero pressure. Melting takes up heat and freezing gives it out, so the enthalpy shows which side grows. The table has it in meV per atom, from the mean of each run's first three values.

| Time (ps) | 960 K | 1080 K | 1200 K | 1320 K | 1440 K | 1570 K |
| --- | --- | --- | --- | --- | --- | --- |
| 1 | 0.8 | -2.5 | -5.9 | -2.6 | -7.3 | -3.5 |
| 3 | 1.6 | 0.3 | -0.1 | -4.2 | -0.1 | 4.6 |
| 5 | -2.5 | 2.2 | 6.0 | 6.8 | 7.4 | -1.1 |
| 7 | -0.8 | -12.5 | 7.0 | 14.1 | 18.7 | -4.5 |
| 9 | -0.3 | -1.7 | 9.1 | 14.4 | 20.6 | -0.6 |
| 11 | -1.9 | -4.4 | 5.2 | 10.6 | 29.8 | 8.1 |
| 13 | -5.4 | -2.8 | 13.8 | 21.1 | 32.7 | 19.1 |
| 15 | -6.5 | -6.5 | 13.2 | 29.6 | 37.7 | 4.5 |
| 17 | -2.3 | -4.9 | 19.4 | 29.4 | 29.4 | 4.3 |
| 19 | -7.9 | -5.7 | 18.0 | 37.4 | 26.5 | 3.6 |
| 21 | -5.5 | -9.0 | 11.9 | 40.9 | 17.9 | -2.3 |
| 23 | -4.3 | -7.0 | 8.8 | 42.6 | 30.1 | -6.7 |
| 25 | -5.4 | -6.3 | 0.1 | 40.0 | 42.7 | 0.0 |
| 27 | -2.7 | -8.9 | 6.3 | 40.6 | 38.9 | 9.0 |
| 29 | -8.3 | -10.4 | 9.6 | 37.7 | 26.0 | 3.0 |
| 31 | -3.8 | -15.9 | 12.8 | 40.9 | 21.5 | -9.9 |
| 33 | -10.9 | -8.4 | 14.3 | 40.8 | 25.4 | 4.4 |
| 35 | -3.6 | -8.0 | 18.3 | 49.9 | 22.2 | 3.6 |
| 37 | -15.9 | -9.5 | 4.0 | 35.7 | 23.9 | 6.3 |
| 39 | -3.9 | -9.1 | 13.0 | 39.0 | 28.0 | 16.7 |

The mean of the last three values, over the heat of melting of 78 meV per atom, is the run's rise, which is about the share of the box that melted between those times. It misses what melted sooner, so it can be small in a hot run whose slab has gone. Its error is from the scatter between successive values, taken 1.6 times since they are correlated. The table also gives the share of each element's atoms in the slab that ended within 1.5 Å of where they began, and the share of the melt's atoms within 0.7 Å of the crystal's lattice, carried on beyond its faces, at the start and at the end. A run melts if its rise is over 6% and over twice its error. If instead no element kept 30% of its places, its slab counts as gone, by melting while it settled, provided that a colder run melted. Otherwise it has only left its places, as sliding would do too. It grows if half the melt ends on the lattice, or if the enthalpy fell by 6% and the share on the lattice rose by 10 points, since a cold melt also gives out heat by relaxing.

| T (K) | Rise (%) | O kept (%) | Co kept (%) | Cu kept (%) | Sr kept (%) | Melt on the lattice (%) | Verdict |
| --- | --- | --- | --- | --- | --- | --- | --- |
| 960 | -10 ± 6 | 94 | 100 | 95 | 98 | 2 to 4 | steady |
| 1080 | -11 ± 6 | 89 | 98 | 84 | 100 | 6 to 6 | steady |
| 1200 | 15 ± 7 | 74 | 83 | 72 | 90 | 4 to 6 | melts |
| 1320 | 53 ± 7 | 11 | 10 | 6 | 8 | 3 to 5 | melts |
| 1440 | 31 ± 9 | 3 | 0 | 3 | 2 | 6 to 4 | melts |
| 1570 | 11 ± 9 | 1 | 2 | 1 | 0 | 2 to 4 | slab gone |

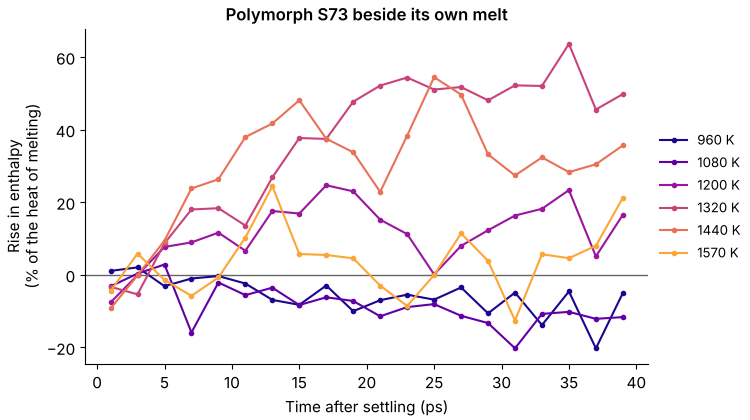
The enthalpy of a box of polymorph S73 and its melt against time, at 6 temperatures, from each run's start and as a share of the heat of melting. A rising line is melting, and a falling one is growth or a relaxing melt. A level line is a slab that neither melts nor grows, or one that has already gone. At 1570 K the slab had gone, but any rise from the run's start to its end is too small or too uncertain to show by itself that it melted.

Beside its own melt it melted from 1200 K, and at 1080 K did not clearly melt in 40 ps. It was never seen to grow, so the melting point may be well below 1200 K, and below runs in which the slab stood. A complex crystal grows far more slowly than it melts, and a slab this thin can melt a little below the bulk. This is melting to a liquid of the same composition, and a real sample may first split into other compounds, which takes longer than any of these runs.

### Runs at fixed temperatures

Independent runs began from the crystal at rest. Each settled for 10 ps and was measured for 20 ps at zero pressure, and then ran for 20 ps in its mean cell with a weak thermostat, so that the vibrations are undisturbed. The temperatures were chosen from the runs above. The enthalpy is measured from the crystal at rest, and errors are from five blocks.

| T set (K) | T found (K) | Enthalpy (meV/atom) | V (Å³/atom) | a (Å) | b (Å) | c (Å) | α (°) | β (°) | γ (°) |
| --- | --- | --- | --- | --- | --- | --- | --- | --- | --- |
| 300 | 296 | 77.9 ± 0.4 | 14.625 ± 0.021 | 6.272 ± 0.010 | 6.481 ± 0.020 | 6.479 ± 0.017 | 89.07 ± 0.22 | 89.92 ± 0.33 | 89.80 ± 0.10 |
| 500 | 498 | 132.6 ± 1.5 | 14.664 ± 0.014 | 6.274 ± 0.009 | 6.485 ± 0.007 | 6.490 ± 0.012 | 89.01 ± 0.17 | 89.16 ± 0.24 | 89.86 ± 0.23 |
| 700 | 697 | 188.9 ± 2.9 | 14.657 ± 0.034 | 6.282 ± 0.008 | 6.458 ± 0.010 | 6.508 ± 0.015 | 89.01 ± 0.19 | 89.31 ± 0.28 | 88.88 ± 0.18 |
| 900 | 886 | 244.4 ± 1.9 | 14.706 ± 0.060 | 6.264 ± 0.019 | 6.508 ± 0.015 | 6.503 ± 0.023 | 89.11 ± 0.22 | 88.40 ± 0.68 | 88.96 ± 0.61 |
| 1100 | 1101 | 310.5 ± 3.6 | 14.786 ± 0.053 | 6.299 ± 0.007 | 6.469 ± 0.018 | 6.541 ± 0.023 | 88.76 ± 0.33 | 89.11 ± 0.59 | 88.39 ± 0.40 |

A run that is still changing shows a drift. These are successive tenths of each measured stretch, as the enthalpy in meV per atom and V in Å³ per atom.

| Tenth | 300 K | 500 K | 700 K | 900 K | 1100 K |
| --- | --- | --- | --- | --- | --- |
| 1 | 76.3, 14.582 | 129.9, 14.680 | 176.6, 14.627 | 239.2, 14.594 | 318.8, 14.855 |
| 2 | 77.8, 14.668 | 131.9, 14.641 | 189.6, 14.585 | 257.3, 14.800 | 316.9, 14.932 |
| 3 | 77.5, 14.643 | 128.2, 14.668 | 202.8, 14.751 | 243.3, 14.859 | 296.3, 14.690 |
| 4 | 78.9, 14.556 | 134.1, 14.759 | 194.3, 14.720 | 255.7, 14.911 | 313.0, 14.655 |
| 5 | 78.8, 14.570 | 134.0, 14.626 | 190.9, 14.653 | 249.6, 14.818 | 323.6, 14.614 |
| 6 | 74.9, 14.594 | 124.9, 14.642 | 187.3, 14.672 | 234.8, 14.666 | 314.3, 14.704 |
| 7 | 76.5, 14.603 | 136.3, 14.703 | 183.1, 14.799 | 241.5, 14.511 | 311.1, 14.713 |
| 8 | 80.6, 14.624 | 140.0, 14.635 | 182.3, 14.648 | 242.6, 14.506 | 310.3, 14.883 |
| 9 | 80.7, 14.665 | 134.1, 14.713 | 189.3, 14.544 | 244.1, 14.710 | 299.7, 15.032 |
| 10 | 77.0, 14.746 | 132.2, 14.573 | 192.6, 14.572 | 235.7, 14.687 | 301.2, 14.782 |

Straight lines were put through the runs at 300, 500, 700, 900 and 1100 K. They take the two coldest runs, and further ones for as long as the framework stands, no element diffuses and the relaxed frame stays within 3 meV per atom of the coldest's (below). A line's slope is Σ (T − T̄) y / Σ (T − T̄)², where T is the temperature found and Σ (T − T̄)² = 399329 K². With y = ln V, the volume's expansion is 4.965/399329 = 12 ± 4 × 10⁻⁶/K. The same for a, b and c gives 4 ± 3, 0 ± 5 and 11 ± 5 × 10⁻⁶/K. With y the enthalpy in meV, the heat capacity is 115358/399329 = 0.2889 meV/K per atom, or 3.35 ± 0.05 k. The errors are from the blocks' errors, or from the points' scatter about the line where that is larger. These are means over that range with classical nuclei, and a classical harmonic crystal has exactly 3 k.

### Whether it survives

The last frame of each run was relaxed at 0 K, cell and all. A crystal that only vibrated returns to its starting energy, one that gathered defects ends above it, and an end below it is a lower structure or distortion that this box can hold. The framework counts as standing if the order's mean over the atoms is over 0.2 and some element's is over 0.3.

| T (K) | O order | Co order | Cu order | Sr order | Mean order | Relaxed energy (meV/atom) | Relaxed V (Å³/atom) | Atoms off their sites |
| --- | --- | --- | --- | --- | --- | --- | --- | --- |
| 300 | 0.94 | 0.98 | 0.95 | 0.96 | 0.95 | 0.0 | 14.575 | 0 |
| 500 | 0.91 | 0.96 | 0.92 | 0.95 | 0.92 | 0.0 | 14.580 | 0 |
| 700 | 0.88 | 0.95 | 0.89 | 0.93 | 0.90 | 0.0 | 14.578 | 0 |
| 900 | 0.84 | 0.93 | 0.84 | 0.92 | 0.86 | 0.0 | 14.579 | 0 |
| 1100 | 0.77 | 0.90 | 0.77 | 0.88 | 0.80 | 0.0 | 14.579 | 0 |

The framework stood for 50 ps at 300, 500, 700, 900 and 1100 K. Relaxed at 0 K, the last frame from 300, 500, 700, 900 and 1100 K returned to the starting structure. No element's own diffusion was resolved while the framework stood.

### Thermal motion

The atoms' paths were followed over the last 40 ps of each run.

The mean squared displacement of O, in Å²:

| Time (ps) | 300 K | 500 K | 700 K | 900 K | 1100 K |
| --- | --- | --- | --- | --- | --- |
| 0.05 | 0.034 | 0.061 | 0.088 | 0.116 | 0.151 |
| 0.10 | 0.060 | 0.106 | 0.153 | 0.198 | 0.260 |
| 0.15 | 0.078 | 0.137 | 0.196 | 0.250 | 0.335 |
| 0.25 | 0.103 | 0.183 | 0.256 | 0.321 | 0.437 |
| 0.45 | 0.103 | 0.181 | 0.257 | 0.327 | 0.459 |
| 0.75 | 0.082 | 0.146 | 0.211 | 0.285 | 0.413 |
| 1.35 | 0.087 | 0.157 | 0.231 | 0.301 | 0.438 |
| 2.30 | 0.073 | 0.138 | 0.215 | 0.286 | 0.444 |
| 4.00 | 0.084 | 0.155 | 0.227 | 0.300 | 0.452 |
| 6.00 | 0.085 | 0.162 | 0.231 | 0.294 | 0.442 |
| 8.00 | 0.080 | 0.147 | 0.222 | 0.295 | 0.435 |
| 10.00 | 0.086 | 0.141 | 0.219 | 0.299 | 0.451 |
| 12.00 | 0.080 | 0.160 | 0.230 | 0.294 | 0.451 |
| 14.00 | 0.088 | 0.160 | 0.236 | 0.311 | 0.451 |
| 16.00 | 0.085 | 0.152 | 0.240 | 0.282 | 0.400 |

The mean squared displacement of Co, in Å²:

| Time (ps) | 300 K | 500 K | 700 K | 900 K | 1100 K |
| --- | --- | --- | --- | --- | --- |
| 0.05 | 0.020 | 0.036 | 0.051 | 0.063 | 0.082 |
| 0.10 | 0.045 | 0.079 | 0.111 | 0.137 | 0.185 |
| 0.15 | 0.054 | 0.094 | 0.134 | 0.165 | 0.225 |
| 0.25 | 0.074 | 0.131 | 0.180 | 0.218 | 0.297 |
| 0.45 | 0.067 | 0.121 | 0.167 | 0.205 | 0.288 |
| 0.75 | 0.057 | 0.103 | 0.143 | 0.179 | 0.249 |
| 1.35 | 0.059 | 0.107 | 0.153 | 0.185 | 0.260 |
| 2.30 | 0.047 | 0.088 | 0.142 | 0.174 | 0.258 |
| 4.00 | 0.058 | 0.108 | 0.151 | 0.188 | 0.262 |
| 6.00 | 0.057 | 0.110 | 0.146 | 0.177 | 0.248 |
| 8.00 | 0.052 | 0.099 | 0.147 | 0.182 | 0.259 |
| 10.00 | 0.057 | 0.097 | 0.141 | 0.193 | 0.244 |
| 12.00 | 0.055 | 0.111 | 0.149 | 0.190 | 0.252 |
| 14.00 | 0.062 | 0.116 | 0.151 | 0.194 | 0.246 |
| 16.00 | 0.055 | 0.106 | 0.160 | 0.186 | 0.239 |

The mean squared displacement of Cu, in Å²:

| Time (ps) | 300 K | 500 K | 700 K | 900 K | 1100 K |
| --- | --- | --- | --- | --- | --- |
| 0.05 | 0.024 | 0.040 | 0.057 | 0.071 | 0.091 |
| 0.10 | 0.068 | 0.118 | 0.169 | 0.211 | 0.271 |
| 0.15 | 0.099 | 0.174 | 0.252 | 0.318 | 0.418 |
| 0.25 | 0.097 | 0.180 | 0.270 | 0.347 | 0.490 |
| 0.45 | 0.097 | 0.173 | 0.257 | 0.326 | 0.469 |
| 0.75 | 0.075 | 0.140 | 0.211 | 0.287 | 0.441 |
| 1.35 | 0.084 | 0.157 | 0.240 | 0.308 | 0.465 |
| 2.30 | 0.072 | 0.135 | 0.220 | 0.294 | 0.471 |
| 4.00 | 0.081 | 0.153 | 0.227 | 0.299 | 0.485 |
| 6.00 | 0.081 | 0.157 | 0.244 | 0.291 | 0.484 |
| 8.00 | 0.075 | 0.144 | 0.228 | 0.303 | 0.478 |
| 10.00 | 0.085 | 0.142 | 0.222 | 0.294 | 0.474 |
| 12.00 | 0.081 | 0.155 | 0.238 | 0.294 | 0.469 |
| 14.00 | 0.084 | 0.158 | 0.237 | 0.293 | 0.487 |
| 16.00 | 0.078 | 0.149 | 0.240 | 0.275 | 0.484 |

The mean squared displacement of Sr, in Å²:

| Time (ps) | 300 K | 500 K | 700 K | 900 K | 1100 K |
| --- | --- | --- | --- | --- | --- |
| 0.05 | 0.018 | 0.032 | 0.044 | 0.054 | 0.070 |
| 0.10 | 0.051 | 0.091 | 0.125 | 0.154 | 0.201 |
| 0.15 | 0.074 | 0.133 | 0.182 | 0.225 | 0.301 |
| 0.25 | 0.095 | 0.167 | 0.221 | 0.268 | 0.374 |
| 0.45 | 0.107 | 0.185 | 0.239 | 0.285 | 0.393 |
| 0.75 | 0.073 | 0.131 | 0.179 | 0.226 | 0.328 |
| 1.35 | 0.081 | 0.146 | 0.194 | 0.238 | 0.338 |
| 2.30 | 0.066 | 0.126 | 0.179 | 0.231 | 0.345 |
| 4.00 | 0.075 | 0.143 | 0.198 | 0.247 | 0.353 |
| 6.00 | 0.077 | 0.148 | 0.192 | 0.234 | 0.348 |
| 8.00 | 0.074 | 0.132 | 0.196 | 0.240 | 0.336 |
| 10.00 | 0.085 | 0.133 | 0.175 | 0.247 | 0.333 |
| 12.00 | 0.075 | 0.142 | 0.191 | 0.227 | 0.334 |
| 14.00 | 0.081 | 0.158 | 0.204 | 0.238 | 0.337 |
| 16.00 | 0.081 | 0.144 | 0.200 | 0.210 | 0.350 |

U is the variance of an atom's position along one direction, for the atoms that kept to one site, with their mean position over each picosecond within 1 Å of it, and B = 8π²U is the thermal factor that diffraction would measure. Their errors are from the scatter among copies of one site, and from how far the run was off its temperature, and are doubled, since the copies don't move independently. The counts and the furthest move compare an atom's mean position in the last picosecond with that in the first, so they leave out vibration and fast turning. D is a sixth of the slope of the mean squared displacement, between a tenth and four tenths of the run. It is resolved if it's over three times its error, from resampling the atoms, and ten atoms went beyond 2 Å, or if it's over twice its error and five went beyond 6 Å. The element then diffuses if two went beyond 6 Å, and otherwise D is an upper limit. Short of that, it changes place if any atom went beyond 2 Å, and strays if over a quarter of its atoms didn't keep to one site. Otherwise it vibrates, off its site if half its atoms ended over 0.5 Å from any.

| T (K) | Element | Atoms | Kept one site | Median from a site (Å) | U (Å²) | B (Å²) | Over 2 Å | Over 6 Å | Furthest (Å) | D (cm²/s) | Verdict |
| --- | --- | --- | --- | --- | --- | --- | --- | --- | --- | --- | --- |
| 300 | O | 96 | 96 | 0.04 | 0.0144 ± 0.0004 | 1.13 ± 0.03 | 0 | 0 | 0.1 | not resolved | vibrates |
| 300 | Co | 24 | 24 | 0.02 | 0.0096 ± 0.0004 | 0.76 ± 0.03 | 0 | 0 | 0.1 | not resolved | vibrates |
| 300 | Cu | 72 | 72 | 0.04 | 0.0136 ± 0.0004 | 1.07 ± 0.03 | 0 | 0 | 0.1 | not resolved | vibrates |
| 300 | Sr | 24 | 24 | 0.03 | 0.0134 ± 0.0005 | 1.06 ± 0.04 | 0 | 0 | 0.1 | not resolved | vibrates |
| 500 | O | 96 | 96 | 0.09 | 0.0253 ± 0.0004 | 2.00 ± 0.03 | 0 | 0 | 0.2 | not resolved | vibrates |
| 500 | Co | 24 | 24 | 0.04 | 0.0172 ± 0.0004 | 1.36 ± 0.03 | 0 | 0 | 0.1 | not resolved | vibrates |
| 500 | Cu | 72 | 72 | 0.09 | 0.0246 ± 0.0004 | 1.94 ± 0.03 | 0 | 0 | 0.2 | not resolved | vibrates |
| 500 | Sr | 24 | 24 | 0.06 | 0.0234 ± 0.0007 | 1.85 ± 0.05 | 0 | 0 | 0.2 | not resolved | vibrates |
| 700 | O | 96 | 92 | 0.10 | 0.0361 ± 0.0005 | 2.85 ± 0.04 | 0 | 0 | 0.3 | not resolved | vibrates |
| 700 | Co | 24 | 24 | 0.05 | 0.0243 ± 0.0006 | 1.92 ± 0.04 | 0 | 0 | 0.2 | not resolved | vibrates |
| 700 | Cu | 72 | 72 | 0.10 | 0.0378 ± 0.0008 | 2.98 ± 0.07 | 0 | 0 | 0.4 | not resolved | vibrates |
| 700 | Sr | 24 | 24 | 0.08 | 0.0316 ± 0.0008 | 2.49 ± 0.06 | 0 | 0 | 0.2 | not resolved | vibrates |
| 900 | O | 96 | 93 | 0.15 | 0.0485 ± 0.0018 | 3.83 ± 0.14 | 0 | 0 | 0.5 | not resolved | vibrates |
| 900 | Co | 24 | 24 | 0.08 | 0.0304 ± 0.0011 | 2.40 ± 0.09 | 0 | 0 | 0.2 | not resolved | vibrates |
| 900 | Cu | 72 | 72 | 0.16 | 0.0506 ± 0.0019 | 4.00 ± 0.15 | 0 | 0 | 0.8 | not resolved | vibrates |
| 900 | Sr | 24 | 24 | 0.10 | 0.0397 ± 0.0017 | 3.13 ± 0.14 | 0 | 0 | 0.2 | not resolved | vibrates |
| 1100 | O | 96 | 90 | 0.19 | 0.0717 ± 0.0015 | 5.66 ± 0.11 | 0 | 0 | 1.0 | not resolved | vibrates |
| 1100 | Co | 24 | 24 | 0.10 | 0.0433 ± 0.0009 | 3.42 ± 0.07 | 0 | 0 | 0.4 | not resolved | vibrates |
| 1100 | Cu | 72 | 64 | 0.20 | 0.0754 ± 0.0019 | 5.96 ± 0.15 | 0 | 0 | 1.0 | not resolved | vibrates |
| 1100 | Sr | 24 | 24 | 0.18 | 0.0576 ± 0.0014 | 4.55 ± 0.11 | 0 | 0 | 0.4 | not resolved | vibrates |

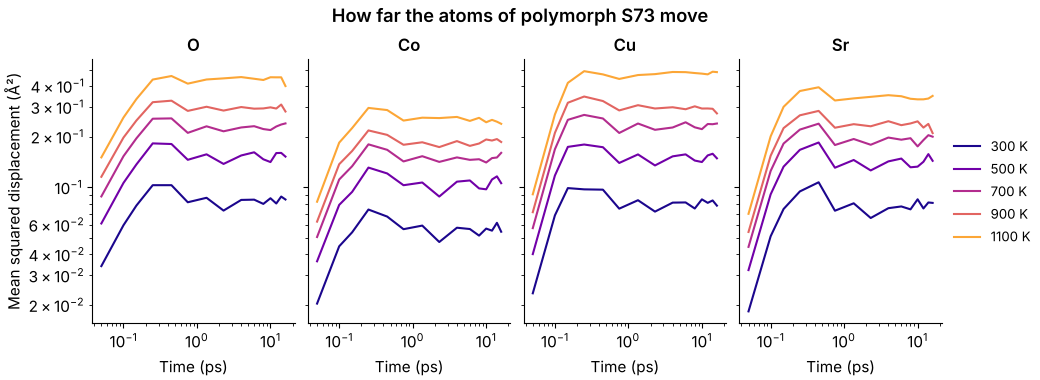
Each element's mean squared displacement against time in polymorph S73, with no defects put in. A level line is bounded motion, such as vibration or a group's turning, and one that keeps rising is hopping, diffusion or the sliding of layers or chains.

### Radial distributions

g(r) is the density of one element's atoms at a distance r from another's, over their mean density. It was gathered in the mean cell in steps of 0.05 Å, and is printed in steps of 0.1 Å from the first that isn't empty.

At 300 K:

| r (Å) | O–O | O–Co | O–Cu | O–Sr | Co–Co | Co–Cu | Co–Sr | Cu–Cu | Cu–Sr | Sr–Sr |
| --- | --- | --- | --- | --- | --- | --- | --- | --- | --- | --- |
| 1.65 | 0 | 0.02 | 0.01 | 0 | 0 | 0 | 0 | 0 | 0 | 0 |
| 1.75 | 0 | 5.36 | 3.03 | 0 | 0 | 0 | 0 | 0 | 0 | 0 |
| 1.85 | 0 | 12.66 | 10.64 | 0 | 0 | 0 | 0 | 0 | 0 | 0 |
| 1.95 | 0 | 9.85 | 1.73 | 0 | 0 | 0 | 0 | 0 | 0 | 0 |
| 2.05 | 0 | 1.74 | 0.04 | 0 | 0 | 0 | 0 | 0 | 0 | 0 |
| 2.15 | 0 | 0.06 | 0.02 | 0 | 0 | 0 | 0 | 0 | 0 | 0 |
| 2.25 | 0 | 0 | 0.07 | 0.16 | 0 | 0 | 0 | 0 | 0 | 0 |
| 2.35 | 0 | 0 | 0.11 | 2.53 | 0 | 0 | 0 | 0.02 | 0 | 0 |
| 2.45 | 0 | 0 | 0.18 | 8.05 | 0 | 0 | 0 | 0.42 | 0 | 0 |
| 2.55 | 0 | 0 | 0.26 | 6.95 | 0 | 0 | 0 | 1.51 | 0 | 0 |
| 2.65 | 0.12 | 0 | 0.24 | 2.63 | 0 | 0.07 | 0 | 2.04 | 0 | 0 |
| 2.75 | 0.68 | 0 | 0.19 | 0.50 | 0 | 0.70 | 0 | 1.88 | 0 | 0 |
| 2.85 | 1.86 | 0 | 0.17 | 0.10 | 0 | 2.32 | 0 | 1.76 | 0 | 0 |
| 2.95 | 1.84 | 0 | 0.26 | 0.17 | 0 | 4.04 | 0.01 | 1.59 | 0.01 | 0 |
| 3.05 | 1.40 | 0 | 0.48 | 0.25 | 0 | 4.78 | 0.11 | 1.79 | 0.15 | 0 |
| 3.15 | 1.79 | 0 | 0.80 | 0.44 | 0 | 4.02 | 1.79 | 1.84 | 0.65 | 0 |
| 3.25 | 1.83 | 0 | 1.24 | 0.57 | 0 | 2.15 | 5.85 | 1.44 | 1.62 | 0 |
| 3.35 | 1.27 | 0 | 1.66 | 0.71 | 0 | 0.80 | 6.58 | 0.98 | 2.82 | 0 |
| 3.45 | 1.04 | 0 | 1.96 | 0.70 | 0 | 0.68 | 4.14 | 0.78 | 4.23 | 0 |
| 3.55 | 1.47 | 0.02 | 1.79 | 0.60 | 0 | 1.04 | 4.69 | 0.72 | 5.54 | 0 |
| 3.65 | 2.49 | 0.09 | 1.47 | 0.54 | 0 | 0.72 | 5.39 | 0.53 | 5.35 | 0 |
| 3.75 | 1.55 | 0.26 | 1.17 | 0.48 | 0 | 0.32 | 3.77 | 0.29 | 3.78 | 0 |
| 3.85 | 0.91 | 0.44 | 1.13 | 0.67 | 0 | 0.35 | 1.66 | 0.24 | 2.51 | 0 |
| 3.95 | 0.81 | 0.46 | 1.28 | 0.79 | 0 | 0.67 | 0.36 | 0.30 | 2.00 | 0 |
| 4.05 | 0.78 | 0.29 | 1.30 | 0.81 | 0 | 1.13 | 0.05 | 0.63 | 1.54 | 0 |
| 4.15 | 0.79 | 0.20 | 1.08 | 0.57 | 0 | 1.39 | 0.01 | 0.91 | 0.85 | 0.05 |
| 4.25 | 0.92 | 0.38 | 0.92 | 0.44 | 0 | 1.28 | 0 | 1.11 | 0.37 | 0.40 |
| 4.35 | 0.86 | 0.96 | 0.93 | 0.57 | 0 | 0.98 | 0 | 1.00 | 0.12 | 1.52 |
| 4.45 | 0.95 | 1.87 | 1.19 | 0.95 | 0.04 | 0.76 | 0 | 0.72 | 0.02 | 3.28 |
| 4.55 | 0.99 | 2.81 | 1.37 | 1.26 | 0.53 | 0.54 | 0 | 0.60 | 0 | 2.97 |
| 4.65 | 1.10 | 3.65 | 1.30 | 1.18 | 1.68 | 0.36 | 0 | 0.67 | 0 | 1.58 |
| 4.75 | 1.08 | 4.11 | 1.15 | 1.02 | 2.92 | 0.19 | 0 | 0.96 | 0 | 0.47 |
| 4.85 | 0.92 | 3.39 | 0.91 | 0.93 | 2.41 | 0.20 | 0 | 1.26 | 0 | 0.04 |
| 4.95 | 0.79 | 1.88 | 0.62 | 1.19 | 1.09 | 0.62 | 0 | 1.37 | 0 | 0.01 |
| 5.05 | 0.73 | 0.94 | 0.58 | 1.70 | 0.43 | 1.43 | 0 | 1.17 | 0 | 0.01 |
| 5.15 | 0.69 | 0.69 | 0.59 | 2.15 | 0.05 | 2.32 | 0 | 0.97 | 0.01 | 0.01 |
| 5.25 | 0.63 | 0.58 | 0.64 | 2.12 | 0.06 | 2.64 | 0 | 0.74 | 0.03 | 0.13 |
| 5.35 | 0.62 | 0.49 | 0.73 | 1.58 | 0.21 | 2.40 | 0 | 0.63 | 0.17 | 0.32 |
| 5.45 | 0.63 | 0.23 | 0.85 | 0.80 | 1.07 | 1.88 | 0.01 | 0.61 | 0.42 | 0.93 |
| 5.55 | 0.71 | 0.13 | 0.91 | 0.33 | 2.95 | 1.22 | 0.08 | 0.72 | 0.77 | 1.82 |
| 5.65 | 0.79 | 0.20 | 0.92 | 0.17 | 4.00 | 0.68 | 0.34 | 0.96 | 1.07 | 2.32 |
| 5.75 | 0.90 | 0.32 | 0.90 | 0.21 | 3.17 | 0.30 | 0.69 | 1.16 | 1.38 | 2.70 |
| 5.85 | 0.92 | 0.46 | 0.98 | 0.30 | 1.27 | 0.21 | 1.08 | 1.23 | 1.60 | 2.33 |
| 5.95 | 0.95 | 0.66 | 1.29 | 0.48 | 0.40 | 0.30 | 1.30 | 1.05 | 1.59 | 1.34 |

At 500 K:

| r (Å) | O–O | O–Co | O–Cu | O–Sr | Co–Co | Co–Cu | Co–Sr | Cu–Cu | Cu–Sr | Sr–Sr |
| --- | --- | --- | --- | --- | --- | --- | --- | --- | --- | --- |
| 1.65 | 0 | 0.13 | 0.05 | 0 | 0 | 0 | 0 | 0 | 0 | 0 |
| 1.75 | 0 | 5.52 | 3.42 | 0 | 0 | 0 | 0 | 0 | 0 | 0 |
| 1.85 | 0 | 12.27 | 8.91 | 0 | 0 | 0 | 0 | 0 | 0 | 0 |
| 1.95 | 0 | 8.62 | 2.73 | 0 | 0 | 0 | 0 | 0 | 0 | 0 |
| 2.05 | 0 | 2.69 | 0.25 | 0 | 0 | 0 | 0 | 0 | 0 | 0 |
| 2.15 | 0 | 0.34 | 0.10 | 0 | 0 | 0 | 0 | 0 | 0 | 0 |
| 2.25 | 0 | 0.02 | 0.09 | 0.48 | 0 | 0 | 0 | 0.01 | 0 | 0 |
| 2.35 | 0 | 0 | 0.15 | 3.27 | 0 | 0 | 0 | 0.13 | 0 | 0 |
| 2.45 | 0 | 0 | 0.15 | 6.69 | 0 | 0.01 | 0 | 0.56 | 0 | 0 |
| 2.55 | 0.03 | 0 | 0.16 | 5.75 | 0 | 0.04 | 0 | 1.41 | 0 | 0 |
| 2.65 | 0.24 | 0 | 0.23 | 3.06 | 0 | 0.31 | 0 | 1.92 | 0 | 0 |
| 2.75 | 0.80 | 0 | 0.23 | 1.14 | 0 | 1.11 | 0 | 1.82 | 0 | 0 |
| 2.85 | 1.49 | 0 | 0.24 | 0.54 | 0 | 2.31 | 0 | 1.80 | 0.02 | 0 |
| 2.95 | 1.69 | 0 | 0.39 | 0.33 | 0 | 3.56 | 0.07 | 1.68 | 0.06 | 0 |
| 3.05 | 1.69 | 0 | 0.61 | 0.44 | 0 | 4.19 | 0.68 | 1.64 | 0.35 | 0 |
| 3.15 | 1.76 | 0 | 0.87 | 0.38 | 0 | 3.68 | 2.45 | 1.77 | 0.91 | 0 |
| 3.25 | 1.62 | 0 | 1.15 | 0.49 | 0 | 2.37 | 5.27 | 1.34 | 1.82 | 0 |
| 3.35 | 1.36 | 0 | 1.47 | 0.52 | 0 | 1.25 | 5.27 | 1.11 | 2.87 | 0 |
| 3.45 | 1.12 | 0.01 | 1.67 | 0.53 | 0 | 0.73 | 4.61 | 0.82 | 3.95 | 0 |
| 3.55 | 1.58 | 0.03 | 1.65 | 0.56 | 0 | 0.85 | 4.46 | 0.70 | 5.04 | 0 |
| 3.65 | 2.21 | 0.15 | 1.51 | 0.58 | 0 | 0.80 | 4.73 | 0.52 | 4.78 | 0 |
| 3.75 | 1.67 | 0.23 | 1.35 | 0.58 | 0 | 0.63 | 3.81 | 0.42 | 3.82 | 0 |
| 3.85 | 1.08 | 0.34 | 1.24 | 0.65 | 0 | 0.61 | 1.95 | 0.38 | 2.72 | 0 |
| 3.95 | 0.92 | 0.38 | 1.29 | 0.74 | 0 | 0.83 | 0.83 | 0.46 | 1.99 | 0.02 |
| 4.05 | 0.84 | 0.39 | 1.23 | 0.69 | 0 | 0.94 | 0.20 | 0.55 | 1.40 | 0.05 |
| 4.15 | 0.79 | 0.44 | 1.07 | 0.61 | 0 | 1.05 | 0.06 | 0.75 | 0.91 | 0.36 |
| 4.25 | 0.75 | 0.74 | 1.02 | 0.59 | 0 | 1.00 | 0.01 | 0.84 | 0.53 | 0.70 |
| 4.35 | 0.78 | 1.15 | 1.01 | 0.72 | 0.03 | 0.94 | 0 | 0.86 | 0.27 | 1.73 |
| 4.45 | 0.86 | 1.79 | 1.13 | 0.88 | 0.31 | 0.82 | 0 | 0.80 | 0.10 | 2.34 |
| 4.55 | 0.96 | 2.59 | 1.21 | 1.17 | 0.86 | 0.60 | 0 | 0.77 | 0.04 | 2.45 |
| 4.65 | 1.06 | 3.17 | 1.20 | 1.12 | 1.37 | 0.45 | 0 | 0.81 | 0.01 | 1.70 |
| 4.75 | 1.05 | 3.48 | 1.05 | 1.09 | 1.96 | 0.32 | 0 | 0.96 | 0.01 | 0.72 |
| 4.85 | 0.98 | 3.11 | 0.94 | 1.17 | 2.08 | 0.50 | 0 | 1.15 | 0 | 0.25 |
| 4.95 | 0.85 | 2.14 | 0.81 | 1.33 | 1.45 | 0.81 | 0 | 1.19 | 0.01 | 0.06 |
| 5.05 | 0.77 | 1.27 | 0.67 | 1.54 | 0.84 | 1.46 | 0 | 1.11 | 0.02 | 0.06 |
| 5.15 | 0.69 | 0.79 | 0.65 | 1.83 | 0.32 | 1.99 | 0 | 1.04 | 0.04 | 0.18 |
| 5.25 | 0.65 | 0.55 | 0.67 | 1.79 | 0.33 | 2.22 | 0 | 0.85 | 0.11 | 0.39 |
| 5.35 | 0.62 | 0.49 | 0.70 | 1.43 | 0.70 | 2.08 | 0.03 | 0.74 | 0.25 | 0.62 |
| 5.45 | 0.65 | 0.38 | 0.78 | 1.03 | 1.44 | 1.83 | 0.06 | 0.72 | 0.48 | 0.94 |
| 5.55 | 0.69 | 0.28 | 0.86 | 0.57 | 2.42 | 1.28 | 0.19 | 0.81 | 0.71 | 1.57 |
| 5.65 | 0.76 | 0.27 | 0.90 | 0.34 | 2.68 | 0.87 | 0.36 | 0.96 | 1.04 | 2.02 |
| 5.75 | 0.86 | 0.39 | 0.98 | 0.31 | 2.57 | 0.54 | 0.72 | 1.08 | 1.33 | 2.17 |
| 5.85 | 0.98 | 0.48 | 1.10 | 0.35 | 1.80 | 0.36 | 1.04 | 1.10 | 1.50 | 1.73 |
| 5.95 | 1.09 | 0.62 | 1.26 | 0.43 | 1.15 | 0.32 | 1.28 | 1.05 | 1.60 | 1.66 |

At 700 K:

| r (Å) | O–O | O–Co | O–Cu | O–Sr | Co–Co | Co–Cu | Co–Sr | Cu–Cu | Cu–Sr | Sr–Sr |
| --- | --- | --- | --- | --- | --- | --- | --- | --- | --- | --- |
| 1.65 | 0 | 0.22 | 0.15 | 0 | 0 | 0 | 0 | 0 | 0 | 0 |
| 1.75 | 0 | 5.61 | 3.64 | 0 | 0 | 0 | 0 | 0 | 0 | 0 |
| 1.85 | 0 | 11.31 | 7.70 | 0 | 0 | 0 | 0 | 0 | 0 | 0 |
| 1.95 | 0 | 8.26 | 3.22 | 0 | 0 | 0 | 0 | 0 | 0 | 0 |
| 2.05 | 0 | 3.14 | 0.57 | 0.01 | 0 | 0 | 0 | 0 | 0 | 0 |
| 2.15 | 0 | 0.72 | 0.21 | 0.07 | 0 | 0 | 0 | 0 | 0 | 0 |
| 2.25 | 0 | 0.10 | 0.14 | 0.78 | 0 | 0 | 0 | 0.04 | 0 | 0 |
| 2.35 | 0 | 0.02 | 0.15 | 3.53 | 0 | 0 | 0 | 0.30 | 0 | 0 |
| 2.45 | 0.01 | 0 | 0.14 | 5.69 | 0 | 0.01 | 0 | 0.68 | 0 | 0 |
| 2.55 | 0.06 | 0 | 0.17 | 5.00 | 0 | 0.13 | 0 | 1.32 | 0 | 0 |
| 2.65 | 0.33 | 0 | 0.21 | 3.22 | 0 | 0.62 | 0 | 1.75 | 0 | 0 |
| 2.75 | 0.82 | 0 | 0.25 | 1.52 | 0 | 1.33 | 0 | 1.97 | 0.01 | 0 |
| 2.85 | 1.28 | 0 | 0.33 | 0.91 | 0 | 2.30 | 0.03 | 1.64 | 0.06 | 0 |
| 2.95 | 1.65 | 0 | 0.47 | 0.58 | 0 | 3.15 | 0.23 | 1.64 | 0.22 | 0 |
| 3.05 | 1.77 | 0 | 0.65 | 0.50 | 0 | 3.74 | 1.14 | 1.74 | 0.52 | 0 |
| 3.15 | 1.68 | 0 | 0.88 | 0.47 | 0 | 3.32 | 2.66 | 1.60 | 1.19 | 0 |
| 3.25 | 1.56 | 0 | 1.14 | 0.44 | 0 | 2.46 | 4.64 | 1.51 | 1.82 | 0 |
| 3.35 | 1.38 | 0.01 | 1.38 | 0.42 | 0 | 1.55 | 5.03 | 1.08 | 2.94 | 0 |
| 3.45 | 1.27 | 0.03 | 1.50 | 0.48 | 0 | 0.94 | 4.79 | 0.79 | 3.78 | 0 |
| 3.55 | 1.74 | 0.05 | 1.54 | 0.53 | 0 | 0.86 | 4.32 | 0.67 | 4.37 | 0 |
| 3.65 | 2.07 | 0.15 | 1.48 | 0.53 | 0 | 0.89 | 4.32 | 0.56 | 4.40 | 0 |
| 3.75 | 1.67 | 0.25 | 1.34 | 0.59 | 0 | 0.88 | 3.22 | 0.53 | 3.76 | 0 |
| 3.85 | 1.19 | 0.31 | 1.34 | 0.65 | 0 | 0.73 | 2.22 | 0.45 | 2.86 | 0.01 |
| 3.95 | 0.95 | 0.39 | 1.31 | 0.73 | 0 | 0.75 | 1.12 | 0.49 | 2.08 | 0.04 |
| 4.05 | 0.84 | 0.47 | 1.19 | 0.65 | 0 | 0.88 | 0.45 | 0.53 | 1.40 | 0.22 |
| 4.15 | 0.81 | 0.69 | 1.12 | 0.67 | 0.01 | 0.82 | 0.12 | 0.64 | 0.93 | 0.61 |
| 4.25 | 0.72 | 0.97 | 1.05 | 0.69 | 0 | 0.90 | 0.06 | 0.73 | 0.60 | 0.95 |
| 4.35 | 0.76 | 1.34 | 1.08 | 0.84 | 0.15 | 0.80 | 0 | 0.76 | 0.32 | 1.79 |
| 4.45 | 0.80 | 1.81 | 1.12 | 0.88 | 0.40 | 0.71 | 0 | 0.76 | 0.17 | 1.83 |
| 4.55 | 0.89 | 2.38 | 1.09 | 1.05 | 0.94 | 0.66 | 0 | 0.81 | 0.07 | 2.00 |
| 4.65 | 1.01 | 2.85 | 1.07 | 1.08 | 1.18 | 0.55 | 0 | 0.88 | 0.05 | 1.45 |
| 4.75 | 1.00 | 2.94 | 1.04 | 1.17 | 1.73 | 0.58 | 0 | 1.04 | 0.01 | 0.88 |
| 4.85 | 0.98 | 2.70 | 0.95 | 1.23 | 1.76 | 0.74 | 0 | 1.09 | 0.02 | 0.40 |
| 4.95 | 0.89 | 2.10 | 0.84 | 1.38 | 1.50 | 1.02 | 0 | 1.15 | 0.03 | 0.20 |
| 5.05 | 0.78 | 1.48 | 0.77 | 1.51 | 0.82 | 1.41 | 0 | 1.09 | 0.07 | 0.16 |
| 5.15 | 0.71 | 0.94 | 0.71 | 1.61 | 0.68 | 1.73 | 0.01 | 1.01 | 0.10 | 0.23 |
| 5.25 | 0.68 | 0.74 | 0.70 | 1.55 | 0.66 | 1.94 | 0.02 | 0.91 | 0.19 | 0.56 |
| 5.35 | 0.62 | 0.55 | 0.72 | 1.36 | 0.95 | 1.82 | 0.06 | 0.84 | 0.35 | 0.78 |
| 5.45 | 0.66 | 0.46 | 0.78 | 1.04 | 1.39 | 1.62 | 0.11 | 0.82 | 0.51 | 1.14 |
| 5.55 | 0.67 | 0.39 | 0.83 | 0.75 | 1.95 | 1.30 | 0.26 | 0.85 | 0.71 | 1.43 |
| 5.65 | 0.77 | 0.35 | 0.94 | 0.49 | 2.53 | 1.00 | 0.49 | 0.94 | 0.98 | 1.72 |
| 5.75 | 0.90 | 0.40 | 1.02 | 0.39 | 2.29 | 0.70 | 0.73 | 0.99 | 1.22 | 1.73 |
| 5.85 | 1.02 | 0.54 | 1.12 | 0.38 | 2.02 | 0.51 | 1.03 | 1.04 | 1.42 | 1.82 |
| 5.95 | 1.13 | 0.61 | 1.21 | 0.48 | 1.60 | 0.36 | 1.33 | 1.10 | 1.60 | 1.74 |

At 900 K:

| r (Å) | O–O | O–Co | O–Cu | O–Sr | Co–Co | Co–Cu | Co–Sr | Cu–Cu | Cu–Sr | Sr–Sr |
| --- | --- | --- | --- | --- | --- | --- | --- | --- | --- | --- |
| 1.65 | 0 | 0.36 | 0.25 | 0 | 0 | 0 | 0 | 0 | 0 | 0 |
| 1.75 | 0 | 5.14 | 3.70 | 0 | 0 | 0 | 0 | 0 | 0 | 0 |
| 1.85 | 0 | 11.04 | 6.81 | 0 | 0 | 0 | 0 | 0 | 0 | 0 |
| 1.95 | 0 | 8.17 | 3.58 | 0 | 0 | 0 | 0 | 0 | 0 | 0 |
| 2.05 | 0 | 3.37 | 0.88 | 0.01 | 0 | 0 | 0 | 0 | 0 | 0 |
| 2.15 | 0 | 0.92 | 0.33 | 0.10 | 0 | 0 | 0 | 0.01 | 0 | 0 |
| 2.25 | 0 | 0.19 | 0.15 | 0.99 | 0 | 0 | 0 | 0.06 | 0 | 0 |
| 2.35 | 0 | 0.06 | 0.16 | 3.47 | 0 | 0.02 | 0 | 0.35 | 0 | 0 |
| 2.45 | 0.02 | 0.02 | 0.18 | 5.14 | 0 | 0.04 | 0 | 0.77 | 0 | 0 |
| 2.55 | 0.10 | 0 | 0.18 | 4.74 | 0 | 0.27 | 0 | 1.33 | 0 | 0 |
| 2.65 | 0.34 | 0 | 0.22 | 3.06 | 0 | 0.72 | 0 | 1.80 | 0 | 0 |
| 2.75 | 0.79 | 0 | 0.27 | 1.93 | 0 | 1.25 | 0.01 | 1.69 | 0.04 | 0 |
| 2.85 | 1.29 | 0 | 0.38 | 1.08 | 0 | 2.27 | 0.12 | 1.73 | 0.11 | 0 |
| 2.95 | 1.58 | 0 | 0.46 | 0.72 | 0 | 2.85 | 0.39 | 1.78 | 0.28 | 0 |
| 3.05 | 1.68 | 0 | 0.62 | 0.51 | 0 | 3.52 | 1.20 | 1.62 | 0.66 | 0 |
| 3.15 | 1.77 | 0 | 0.91 | 0.48 | 0 | 3.28 | 2.79 | 1.58 | 1.19 | 0 |
| 3.25 | 1.67 | 0.01 | 1.10 | 0.47 | 0 | 2.55 | 4.32 | 1.41 | 1.96 | 0 |
| 3.35 | 1.31 | 0.01 | 1.27 | 0.44 | 0 | 1.66 | 5.09 | 1.12 | 2.83 | 0 |
| 3.45 | 1.35 | 0.03 | 1.41 | 0.43 | 0 | 1.14 | 4.30 | 0.96 | 3.42 | 0 |
| 3.55 | 1.71 | 0.09 | 1.46 | 0.54 | 0 | 1.02 | 4.60 | 0.65 | 4.09 | 0 |
| 3.65 | 2.05 | 0.13 | 1.43 | 0.60 | 0 | 0.92 | 3.96 | 0.61 | 4.21 | 0 |
| 3.75 | 1.64 | 0.18 | 1.44 | 0.60 | 0 | 0.89 | 3.40 | 0.53 | 3.59 | 0.01 |
| 3.85 | 1.17 | 0.30 | 1.33 | 0.63 | 0 | 0.76 | 2.06 | 0.50 | 2.94 | 0.02 |
| 3.95 | 0.94 | 0.45 | 1.32 | 0.64 | 0 | 0.77 | 1.23 | 0.54 | 2.08 | 0.11 |
| 4.05 | 0.81 | 0.60 | 1.19 | 0.69 | 0.01 | 0.81 | 0.58 | 0.54 | 1.47 | 0.36 |
| 4.15 | 0.78 | 0.76 | 1.09 | 0.71 | 0.01 | 0.77 | 0.26 | 0.54 | 1.11 | 0.74 |
| 4.25 | 0.76 | 1.10 | 1.13 | 0.70 | 0.11 | 0.74 | 0.08 | 0.61 | 0.72 | 1.09 |
| 4.35 | 0.77 | 1.34 | 1.10 | 0.83 | 0.22 | 0.76 | 0.01 | 0.67 | 0.44 | 1.68 |
| 4.45 | 0.81 | 1.77 | 1.10 | 0.89 | 0.31 | 0.70 | 0 | 0.78 | 0.20 | 1.83 |
| 4.55 | 0.90 | 2.29 | 1.08 | 0.97 | 0.76 | 0.69 | 0.01 | 0.84 | 0.13 | 1.67 |
| 4.65 | 0.98 | 2.55 | 1.09 | 1.13 | 1.13 | 0.62 | 0 | 0.90 | 0.05 | 1.37 |
| 4.75 | 1.00 | 2.75 | 1.06 | 1.16 | 1.51 | 0.68 | 0 | 1.02 | 0.02 | 0.90 |
| 4.85 | 0.96 | 2.54 | 0.96 | 1.23 | 1.64 | 0.80 | 0 | 1.06 | 0.03 | 0.55 |
| 4.95 | 0.91 | 2.09 | 0.84 | 1.37 | 1.41 | 1.03 | 0 | 1.08 | 0.05 | 0.24 |
| 5.05 | 0.82 | 1.56 | 0.79 | 1.45 | 1.12 | 1.41 | 0 | 1.06 | 0.08 | 0.23 |
| 5.15 | 0.71 | 1.11 | 0.70 | 1.50 | 1.03 | 1.59 | 0.01 | 1.00 | 0.15 | 0.24 |
| 5.25 | 0.66 | 0.81 | 0.70 | 1.48 | 0.85 | 1.78 | 0.01 | 0.95 | 0.22 | 0.52 |
| 5.35 | 0.67 | 0.64 | 0.74 | 1.33 | 1.12 | 1.69 | 0.06 | 0.96 | 0.35 | 0.80 |
| 5.45 | 0.66 | 0.54 | 0.75 | 1.09 | 1.37 | 1.62 | 0.15 | 0.89 | 0.51 | 1.25 |
| 5.55 | 0.71 | 0.42 | 0.84 | 0.83 | 1.89 | 1.32 | 0.27 | 0.88 | 0.77 | 1.37 |
| 5.65 | 0.78 | 0.39 | 0.91 | 0.59 | 2.01 | 1.08 | 0.46 | 0.97 | 1.04 | 1.51 |
| 5.75 | 0.87 | 0.44 | 1.00 | 0.44 | 2.16 | 0.78 | 0.72 | 0.99 | 1.20 | 1.56 |
| 5.85 | 1.01 | 0.50 | 1.10 | 0.43 | 1.95 | 0.59 | 0.96 | 1.09 | 1.38 | 1.75 |
| 5.95 | 1.16 | 0.61 | 1.22 | 0.48 | 1.85 | 0.46 | 1.30 | 1.09 | 1.52 | 1.87 |

At 1100 K:

| r (Å) | O–O | O–Co | O–Cu | O–Sr | Co–Co | Co–Cu | Co–Sr | Cu–Cu | Cu–Sr | Sr–Sr |
| --- | --- | --- | --- | --- | --- | --- | --- | --- | --- | --- |
| 1.65 | 0 | 0.60 | 0.32 | 0 | 0 | 0 | 0 | 0 | 0 | 0 |
| 1.75 | 0 | 5.18 | 3.60 | 0 | 0 | 0 | 0 | 0 | 0 | 0 |
| 1.85 | 0 | 9.46 | 6.19 | 0 | 0 | 0 | 0 | 0 | 0 | 0 |
| 1.95 | 0 | 7.96 | 3.68 | 0 | 0 | 0 | 0 | 0 | 0 | 0 |
| 2.05 | 0 | 4.12 | 1.27 | 0.01 | 0 | 0 | 0 | 0 | 0 | 0 |
| 2.15 | 0 | 1.18 | 0.51 | 0.28 | 0 | 0 | 0 | 0.03 | 0 | 0 |
| 2.25 | 0 | 0.35 | 0.23 | 1.36 | 0 | 0.01 | 0 | 0.15 | 0 | 0 |
| 2.35 | 0 | 0.15 | 0.20 | 3.26 | 0 | 0.04 | 0 | 0.45 | 0 | 0 |
| 2.45 | 0.04 | 0.01 | 0.19 | 4.47 | 0 | 0.14 | 0 | 0.95 | 0 | 0 |
| 2.55 | 0.16 | 0.02 | 0.21 | 4.09 | 0 | 0.35 | 0 | 1.45 | 0 | 0 |
| 2.65 | 0.37 | 0 | 0.25 | 3.10 | 0 | 0.93 | 0.01 | 1.62 | 0.02 | 0 |
| 2.75 | 0.82 | 0 | 0.30 | 2.16 | 0 | 1.39 | 0.01 | 1.85 | 0.09 | 0 |
| 2.85 | 1.24 | 0 | 0.40 | 1.35 | 0 | 2.00 | 0.15 | 1.76 | 0.18 | 0 |
| 2.95 | 1.52 | 0.01 | 0.56 | 0.82 | 0 | 2.67 | 0.58 | 1.61 | 0.41 | 0 |
| 3.05 | 1.72 | 0.01 | 0.68 | 0.67 | 0 | 3.13 | 1.47 | 1.56 | 0.82 | 0 |
| 3.15 | 1.64 | 0.01 | 0.87 | 0.51 | 0 | 2.78 | 2.55 | 1.40 | 1.35 | 0 |
| 3.25 | 1.57 | 0.01 | 1.01 | 0.55 | 0 | 2.67 | 4.09 | 1.33 | 2.14 | 0 |
| 3.35 | 1.47 | 0.03 | 1.13 | 0.53 | 0 | 1.90 | 4.89 | 1.19 | 2.77 | 0 |
| 3.45 | 1.51 | 0.04 | 1.24 | 0.56 | 0 | 1.48 | 4.26 | 0.92 | 3.37 | 0 |
| 3.55 | 1.71 | 0.10 | 1.38 | 0.50 | 0 | 1.20 | 4.42 | 0.69 | 3.71 | 0 |
| 3.65 | 1.86 | 0.15 | 1.38 | 0.49 | 0 | 1.01 | 3.72 | 0.63 | 3.60 | 0.03 |
| 3.75 | 1.56 | 0.27 | 1.42 | 0.56 | 0 | 0.83 | 3.19 | 0.55 | 3.39 | 0.05 |
| 3.85 | 1.23 | 0.35 | 1.36 | 0.62 | 0 | 0.81 | 2.09 | 0.52 | 2.67 | 0.08 |
| 3.95 | 0.99 | 0.51 | 1.28 | 0.61 | 0.01 | 0.79 | 1.43 | 0.51 | 2.06 | 0.21 |
| 4.05 | 0.86 | 0.65 | 1.25 | 0.67 | 0.03 | 0.71 | 0.82 | 0.52 | 1.61 | 0.56 |
| 4.15 | 0.78 | 0.88 | 1.15 | 0.68 | 0.10 | 0.68 | 0.41 | 0.59 | 1.13 | 0.79 |
| 4.25 | 0.78 | 1.13 | 1.14 | 0.82 | 0.17 | 0.71 | 0.17 | 0.63 | 0.75 | 1.24 |
| 4.35 | 0.77 | 1.39 | 1.17 | 0.80 | 0.34 | 0.72 | 0.09 | 0.72 | 0.57 | 1.68 |
| 4.45 | 0.82 | 1.75 | 1.11 | 0.93 | 0.43 | 0.74 | 0.03 | 0.75 | 0.38 | 1.48 |
| 4.55 | 0.87 | 2.04 | 1.12 | 1.03 | 1.01 | 0.72 | 0.01 | 0.86 | 0.22 | 1.42 |
| 4.65 | 0.93 | 2.33 | 1.06 | 1.09 | 1.11 | 0.72 | 0 | 0.87 | 0.12 | 1.20 |
| 4.75 | 0.93 | 2.32 | 1.00 | 1.19 | 1.17 | 0.82 | 0 | 0.97 | 0.10 | 0.83 |
| 4.85 | 0.91 | 2.26 | 0.91 | 1.26 | 1.34 | 0.93 | 0 | 1.05 | 0.09 | 0.53 |
| 4.95 | 0.89 | 2.02 | 0.85 | 1.36 | 1.32 | 1.08 | 0 | 1.05 | 0.09 | 0.45 |
| 5.05 | 0.82 | 1.60 | 0.80 | 1.45 | 1.16 | 1.22 | 0.01 | 1.00 | 0.12 | 0.42 |
| 5.15 | 0.77 | 1.28 | 0.75 | 1.42 | 0.94 | 1.43 | 0.01 | 1.04 | 0.20 | 0.37 |
| 5.25 | 0.69 | 0.98 | 0.76 | 1.37 | 0.92 | 1.60 | 0.07 | 0.97 | 0.33 | 0.61 |
| 5.35 | 0.67 | 0.82 | 0.76 | 1.22 | 1.25 | 1.53 | 0.12 | 0.95 | 0.45 | 0.89 |
| 5.45 | 0.70 | 0.60 | 0.82 | 1.03 | 1.48 | 1.43 | 0.16 | 0.93 | 0.58 | 0.99 |
| 5.55 | 0.76 | 0.50 | 0.87 | 0.85 | 1.68 | 1.27 | 0.34 | 0.92 | 0.73 | 1.27 |
| 5.65 | 0.85 | 0.50 | 0.95 | 0.67 | 1.92 | 1.07 | 0.51 | 1.02 | 0.92 | 1.42 |
| 5.75 | 0.94 | 0.52 | 1.01 | 0.57 | 1.87 | 0.87 | 0.79 | 1.00 | 1.17 | 1.60 |
| 5.85 | 1.05 | 0.56 | 1.09 | 0.53 | 2.06 | 0.74 | 0.93 | 1.08 | 1.31 | 1.88 |
| 5.95 | 1.18 | 0.65 | 1.12 | 0.55 | 2.18 | 0.60 | 1.39 | 1.13 | 1.48 | 1.84 |

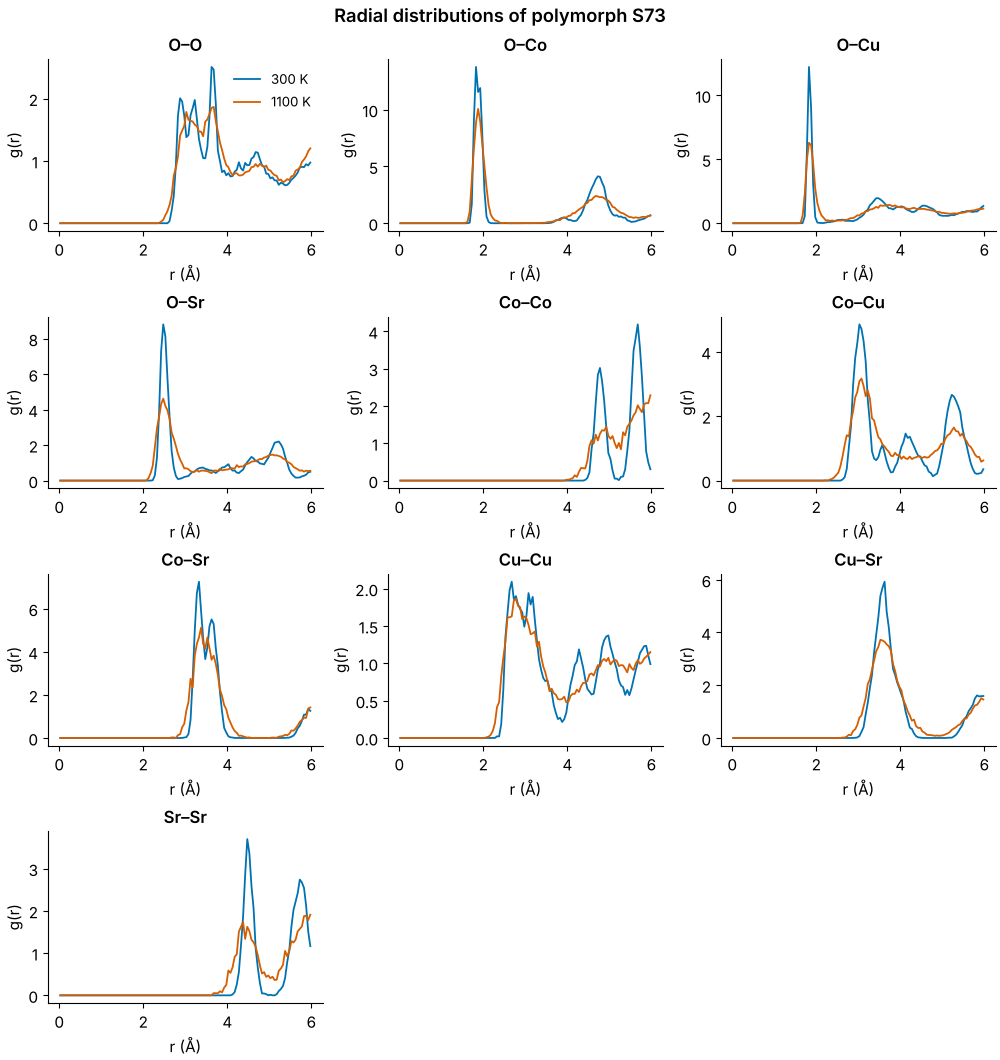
The radial distribution of each pair of elements in polymorph S73, at 300 and 1100 K.

The number of neighbours is the integral of 4πr²ρ g(r) out to the minimum after the first peak, on the finer steps. A peak under 0.8 doesn't count, and a pair is left out unless g(r), smoothed, then falls to under 1 and under 0.6 of the peak within the range gathered.

| T (K) | Pair | Peak (Å) | Height | Minimum (Å) | Of the second round the first | Of the first round the second |
| --- | --- | --- | --- | --- | --- | --- |
| 300 | O–Co | 1.83 | 13.8 | 2.35 | 1.00 | 4.00 |
| 500 | O–Co | 1.88 | 12.4 | 2.55 | 1.00 | 4.00 |
| 700 | O–Co | 1.88 | 11.4 | 2.55 | 1.00 | 4.00 |
| 900 | O–Co | 1.88 | 11.3 | 2.85 | 1.00 | 4.00 |
| 1100 | O–Co | 1.88 | 10.1 | 2.75 | 1.00 | 3.99 |
| 300 | O–Cu | 1.83 | 12.2 | 2.15 | 1.50 | 2.00 |
| 500 | O–Cu | 1.83 | 9.5 | 2.20 | 1.51 | 2.02 |
| 700 | O–Cu | 1.83 | 8.3 | 2.30 | 1.55 | 2.06 |
| 900 | O–Cu | 1.83 | 7.3 | 2.35 | 1.58 | 2.10 |
| 1100 | O–Cu | 1.83 | 6.3 | 2.45 | 1.63 | 2.18 |
| 300 | O–Sr | 2.48 | 8.8 | 2.90 | 1.25 | 5.02 |
| 500 | O–Sr | 2.48 | 7.3 | 3.00 | 1.29 | 5.16 |
| 700 | O–Sr | 2.48 | 5.9 | 3.35 | 1.46 | 5.83 |
| 900 | O–Sr | 2.48 | 5.3 | 3.40 | 1.49 | 5.95 |
| 1100 | O–Sr | 2.48 | 4.6 | 3.60 | 1.62 | 6.49 |
| 300 | Co–Co | 4.78 | 3.0 | 5.25 | 2.00 | 2.00 |
| 500 | Co–Co | 4.83 | 2.3 | 5.25 | 2.06 | 2.06 |
| 700 | Co–Co | 4.88 | 1.8 | 5.20 | 2.01 | 2.01 |
| 900 | Co–Co | 4.83 | 1.8 | 5.25 | 2.16 | 2.16 |
| 300 | Co–Cu | 3.03 | 4.9 | 3.80 | 6.05 | 2.02 |
| 500 | Co–Cu | 3.08 | 4.3 | 4.75 | 9.90 | 3.30 |
| 700 | Co–Cu | 3.08 | 3.9 | 4.70 | 9.74 | 3.25 |
| 900 | Co–Cu | 3.08 | 3.7 | 4.65 | 9.51 | 3.17 |
| 1100 | Co–Cu | 3.08 | 3.2 | 4.20 | 7.70 | 2.57 |
| 500 | Co–Sr | 3.33 | 6.0 | 4.55 | 4.00 | 4.00 |
| 700 | Co–Sr | 3.33 | 5.3 | 4.60 | 4.00 | 4.00 |
| 900 | Co–Sr | 3.33 | 5.4 | 4.70 | 4.00 | 4.00 |
| 1100 | Co–Sr | 3.38 | 5.1 | 4.95 | 4.00 | 4.00 |
| 300 | Cu–Cu | 2.68 | 2.1 | 3.90 | 4.68 | 4.68 |
| 500 | Cu–Cu | 2.68 | 2.0 | 3.85 | 4.66 | 4.66 |
| 700 | Cu–Cu | 2.73 | 2.0 | 3.90 | 4.82 | 4.82 |
| 900 | Cu–Cu | 2.98 | 1.8 | 3.85 | 4.78 | 4.78 |
| 1100 | Cu–Cu | 2.78 | 1.9 | 4.00 | 5.08 | 5.08 |
| 300 | Cu–Sr | 3.62 | 5.9 | 4.65 | 4.00 | 12.00 |
| 500 | Cu–Sr | 3.58 | 5.1 | 4.90 | 4.00 | 12.00 |
| 700 | Cu–Sr | 3.62 | 4.5 | 4.80 | 4.00 | 12.00 |
| 900 | Cu–Sr | 3.58 | 4.3 | 4.80 | 4.00 | 11.99 |
| 1100 | Cu–Sr | 3.53 | 3.7 | 4.95 | 4.01 | 12.04 |
| 300 | Sr–Sr | 4.48 | 3.7 | 5.10 | 2.00 | 2.00 |
| 500 | Sr–Sr | 4.53 | 2.7 | 5.05 | 2.01 | 2.01 |
| 700 | Sr–Sr | 4.53 | 2.1 | 5.05 | 2.01 | 2.01 |
| 900 | Sr–Sr | 4.53 | 1.9 | 5.05 | 2.04 | 2.04 |
| 1100 | Sr–Sr | 4.38 | 1.7 | 5.15 | 2.12 | 2.12 |

### Vibrational spectra

Each element's spectrum is the power of the Fourier transform of its velocities, in overlapping windows of 4 ps, with the frequencies corrected for the time step. For comparison the 648 harmonic modes of the same box were found at 0 K by finite displacements, up to 21.0 THz, and none is imaginary beyond 0.3i THz. The difference between the two is from expansion and anharmonic motion.

The spectrum of O in 1/THz, smoothed by a Gaussian of σ = 0.30 THz, up to 23.8 THz and without the empty rows:

| THz | Harmonic | 300 K | 500 K | 700 K | 900 K | 1100 K |
| --- | --- | --- | --- | --- | --- | --- |
| 0.25 | 0.003 | 0.001 | 0.001 | 0.002 | 0.002 | 0.003 |
| 0.75 | 0.009 | 0.011 | 0.010 | 0.011 | 0.011 | 0.012 |
| 1.25 | 0.024 | 0.026 | 0.025 | 0.026 | 0.025 | 0.028 |
| 1.75 | 0.031 | 0.030 | 0.032 | 0.033 | 0.034 | 0.036 |
| 2.25 | 0.030 | 0.029 | 0.031 | 0.030 | 0.034 | 0.036 |
| 2.75 | 0.028 | 0.028 | 0.031 | 0.032 | 0.033 | 0.037 |
| 3.25 | 0.026 | 0.026 | 0.030 | 0.033 | 0.035 | 0.037 |
| 3.75 | 0.025 | 0.026 | 0.031 | 0.034 | 0.037 | 0.037 |
| 4.25 | 0.029 | 0.035 | 0.038 | 0.039 | 0.040 | 0.041 |
| 4.75 | 0.047 | 0.042 | 0.040 | 0.039 | 0.040 | 0.043 |
| 5.25 | 0.029 | 0.027 | 0.031 | 0.036 | 0.041 | 0.046 |
| 5.75 | 0.016 | 0.025 | 0.036 | 0.043 | 0.047 | 0.049 |
| 6.25 | 0.029 | 0.043 | 0.053 | 0.051 | 0.048 | 0.048 |
| 6.75 | 0.048 | 0.050 | 0.050 | 0.044 | 0.042 | 0.046 |
| 7.25 | 0.060 | 0.035 | 0.033 | 0.034 | 0.038 | 0.044 |
| 7.75 | 0.023 | 0.019 | 0.030 | 0.034 | 0.038 | 0.043 |
| 8.25 | 0.003 | 0.028 | 0.040 | 0.040 | 0.042 | 0.045 |
| 8.75 | 0.035 | 0.045 | 0.046 | 0.043 | 0.048 | 0.047 |
| 9.25 | 0.073 | 0.045 | 0.048 | 0.047 | 0.050 | 0.047 |
| 9.75 | 0.035 | 0.046 | 0.047 | 0.047 | 0.047 | 0.047 |
| 10.25 | 0.044 | 0.047 | 0.039 | 0.044 | 0.045 | 0.047 |
| 10.75 | 0.066 | 0.037 | 0.036 | 0.043 | 0.046 | 0.047 |
| 11.25 | 0.021 | 0.031 | 0.044 | 0.047 | 0.047 | 0.049 |
| 11.75 | 0.008 | 0.052 | 0.049 | 0.045 | 0.047 | 0.050 |
| 12.25 | 0.067 | 0.052 | 0.040 | 0.045 | 0.048 | 0.054 |
| 12.75 | 0.059 | 0.035 | 0.041 | 0.049 | 0.054 | 0.060 |
| 13.25 | 0.019 | 0.048 | 0.053 | 0.059 | 0.064 | 0.066 |
| 13.75 | 0.061 | 0.065 | 0.067 | 0.069 | 0.072 | 0.071 |
| 14.25 | 0.070 | 0.074 | 0.075 | 0.074 | 0.074 | 0.071 |
| 14.75 | 0.053 | 0.084 | 0.077 | 0.073 | 0.074 | 0.068 |
| 15.25 | 0.086 | 0.080 | 0.071 | 0.071 | 0.069 | 0.066 |
| 15.75 | 0.088 | 0.072 | 0.068 | 0.071 | 0.065 | 0.065 |
| 16.25 | 0.076 | 0.071 | 0.070 | 0.069 | 0.065 | 0.063 |
| 16.75 | 0.073 | 0.065 | 0.069 | 0.063 | 0.065 | 0.065 |
| 17.25 | 0.055 | 0.061 | 0.057 | 0.057 | 0.063 | 0.065 |
| 17.75 | 0.076 | 0.048 | 0.048 | 0.062 | 0.062 | 0.061 |
| 18.25 | 0.046 | 0.045 | 0.056 | 0.068 | 0.064 | 0.054 |
| 18.75 | 0.026 | 0.057 | 0.072 | 0.070 | 0.062 | 0.045 |
| 19.25 | 0.038 | 0.085 | 0.085 | 0.066 | 0.050 | 0.034 |
| 19.75 | 0.076 | 0.107 | 0.081 | 0.051 | 0.033 | 0.024 |
| 20.25 | 0.130 | 0.092 | 0.047 | 0.028 | 0.020 | 0.017 |
| 20.75 | 0.118 | 0.037 | 0.021 | 0.016 | 0.013 | 0.012 |
| 21.25 | 0.038 | 0.011 | 0.011 | 0.010 | 0.009 | 0.009 |
| 21.75 | 0.001 | 0.005 | 0.006 | 0.007 | 0.007 | 0.007 |
| 22.25 | 0.000 | 0.003 | 0.005 | 0.005 | 0.006 | 0.006 |
| 22.75 | 0.000 | 0.002 | 0.003 | 0.004 | 0.004 | 0.005 |
| 23.25 | 0.000 | 0.002 | 0.003 | 0.003 | 0.004 | 0.004 |
| 23.75 | 0.000 | 0.001 | 0.002 | 0.003 | 0.003 | 0.004 |

The spectrum of Co in 1/THz, smoothed by a Gaussian of σ = 0.30 THz, up to 23.8 THz and without the empty rows:

| THz | Harmonic | 300 K | 500 K | 700 K | 900 K | 1100 K |
| --- | --- | --- | --- | --- | --- | --- |
| 0.25 | 0.008 | 0.003 | 0.003 | 0.004 | 0.004 | 0.005 |
| 0.75 | 0.022 | 0.026 | 0.022 | 0.028 | 0.026 | 0.028 |
| 1.25 | 0.059 | 0.067 | 0.060 | 0.067 | 0.063 | 0.070 |
| 1.75 | 0.096 | 0.088 | 0.092 | 0.098 | 0.096 | 0.100 |
| 2.25 | 0.093 | 0.092 | 0.091 | 0.088 | 0.095 | 0.099 |
| 2.75 | 0.082 | 0.087 | 0.087 | 0.085 | 0.089 | 0.098 |
| 3.25 | 0.069 | 0.073 | 0.079 | 0.081 | 0.084 | 0.093 |
| 3.75 | 0.057 | 0.071 | 0.080 | 0.093 | 0.103 | 0.110 |
| 4.25 | 0.113 | 0.138 | 0.123 | 0.133 | 0.136 | 0.138 |
| 4.75 | 0.188 | 0.165 | 0.136 | 0.141 | 0.142 | 0.151 |
| 5.25 | 0.125 | 0.115 | 0.137 | 0.150 | 0.158 | 0.167 |
| 5.75 | 0.119 | 0.131 | 0.167 | 0.169 | 0.178 | 0.167 |
| 6.25 | 0.153 | 0.174 | 0.187 | 0.168 | 0.159 | 0.139 |
| 6.75 | 0.166 | 0.156 | 0.148 | 0.116 | 0.107 | 0.100 |
| 7.25 | 0.120 | 0.081 | 0.070 | 0.062 | 0.061 | 0.061 |
| 7.75 | 0.042 | 0.029 | 0.035 | 0.038 | 0.039 | 0.041 |
| 8.25 | 0.002 | 0.019 | 0.028 | 0.028 | 0.029 | 0.032 |
| 8.75 | 0.008 | 0.020 | 0.024 | 0.023 | 0.024 | 0.026 |
| 9.25 | 0.015 | 0.017 | 0.022 | 0.022 | 0.022 | 0.023 |
| 9.75 | 0.009 | 0.021 | 0.023 | 0.022 | 0.021 | 0.022 |
| 10.25 | 0.029 | 0.026 | 0.020 | 0.021 | 0.021 | 0.020 |
| 10.75 | 0.040 | 0.020 | 0.018 | 0.021 | 0.021 | 0.020 |
| 11.25 | 0.012 | 0.016 | 0.022 | 0.022 | 0.020 | 0.019 |
| 11.75 | 0.004 | 0.026 | 0.024 | 0.020 | 0.019 | 0.018 |
| 12.25 | 0.034 | 0.027 | 0.017 | 0.018 | 0.018 | 0.019 |
| 12.75 | 0.032 | 0.014 | 0.014 | 0.017 | 0.018 | 0.020 |
| 13.25 | 0.005 | 0.013 | 0.015 | 0.018 | 0.020 | 0.021 |
| 13.75 | 0.011 | 0.015 | 0.018 | 0.021 | 0.022 | 0.021 |
| 14.25 | 0.012 | 0.019 | 0.021 | 0.022 | 0.022 | 0.019 |
| 14.75 | 0.014 | 0.027 | 0.023 | 0.021 | 0.021 | 0.017 |
| 15.25 | 0.031 | 0.027 | 0.020 | 0.020 | 0.019 | 0.016 |
| 15.75 | 0.033 | 0.021 | 0.018 | 0.021 | 0.017 | 0.015 |
| 16.25 | 0.021 | 0.019 | 0.020 | 0.020 | 0.016 | 0.013 |
| 16.75 | 0.017 | 0.020 | 0.021 | 0.018 | 0.015 | 0.013 |
| 17.25 | 0.015 | 0.022 | 0.017 | 0.015 | 0.014 | 0.012 |
| 17.75 | 0.029 | 0.016 | 0.012 | 0.014 | 0.013 | 0.011 |
| 18.25 | 0.017 | 0.010 | 0.011 | 0.014 | 0.013 | 0.009 |
| 18.75 | 0.004 | 0.011 | 0.013 | 0.013 | 0.012 | 0.008 |
| 19.25 | 0.006 | 0.016 | 0.016 | 0.013 | 0.009 | 0.006 |
| 19.75 | 0.017 | 0.021 | 0.015 | 0.010 | 0.007 | 0.005 |
| 20.25 | 0.022 | 0.021 | 0.010 | 0.006 | 0.004 | 0.003 |
| 20.75 | 0.029 | 0.009 | 0.005 | 0.004 | 0.003 | 0.003 |
| 21.25 | 0.011 | 0.003 | 0.003 | 0.002 | 0.002 | 0.002 |
| 21.75 | 0.000 | 0.001 | 0.002 | 0.002 | 0.002 | 0.002 |
| 22.25 | 0.000 | 0.001 | 0.001 | 0.001 | 0.002 | 0.001 |
| 22.75 | 0.000 | 0.001 | 0.001 | 0.001 | 0.001 | 0.001 |
| 23.25 | 0.000 | 0.000 | 0.001 | 0.001 | 0.001 | 0.001 |
| 23.75 | 0.000 | 0.000 | 0.001 | 0.001 | 0.001 | 0.001 |

The spectrum of Cu in 1/THz, smoothed by a Gaussian of σ = 0.30 THz, up to 23.8 THz and without the empty rows:

| THz | Harmonic | 300 K | 500 K | 700 K | 900 K | 1100 K |
| --- | --- | --- | --- | --- | --- | --- |
| 0.25 | 0.010 | 0.004 | 0.004 | 0.005 | 0.007 | 0.011 |
| 0.75 | 0.028 | 0.032 | 0.031 | 0.040 | 0.039 | 0.048 |
| 1.25 | 0.071 | 0.084 | 0.084 | 0.105 | 0.099 | 0.117 |
| 1.75 | 0.114 | 0.122 | 0.138 | 0.154 | 0.162 | 0.185 |
| 2.25 | 0.161 | 0.191 | 0.210 | 0.214 | 0.232 | 0.251 |
| 2.75 | 0.301 | 0.298 | 0.318 | 0.301 | 0.304 | 0.291 |
| 3.25 | 0.335 | 0.312 | 0.316 | 0.300 | 0.297 | 0.258 |
| 3.75 | 0.262 | 0.242 | 0.233 | 0.230 | 0.222 | 0.199 |
| 4.25 | 0.156 | 0.163 | 0.146 | 0.146 | 0.140 | 0.135 |
| 4.75 | 0.118 | 0.112 | 0.090 | 0.087 | 0.084 | 0.086 |
| 5.25 | 0.066 | 0.055 | 0.052 | 0.052 | 0.055 | 0.059 |
| 5.75 | 0.029 | 0.035 | 0.041 | 0.044 | 0.045 | 0.047 |
| 6.25 | 0.039 | 0.046 | 0.044 | 0.043 | 0.040 | 0.040 |
| 6.75 | 0.048 | 0.043 | 0.038 | 0.032 | 0.030 | 0.030 |
| 7.25 | 0.029 | 0.024 | 0.020 | 0.019 | 0.019 | 0.020 |
| 7.75 | 0.011 | 0.009 | 0.012 | 0.012 | 0.012 | 0.013 |
| 8.25 | 0.001 | 0.007 | 0.010 | 0.009 | 0.009 | 0.010 |
| 8.75 | 0.004 | 0.008 | 0.007 | 0.007 | 0.007 | 0.008 |
| 9.25 | 0.008 | 0.005 | 0.005 | 0.006 | 0.006 | 0.007 |
| 9.75 | 0.004 | 0.004 | 0.005 | 0.005 | 0.006 | 0.007 |
| 10.25 | 0.003 | 0.004 | 0.004 | 0.005 | 0.006 | 0.006 |
| 10.75 | 0.005 | 0.004 | 0.004 | 0.005 | 0.006 | 0.006 |
| 11.25 | 0.002 | 0.003 | 0.005 | 0.005 | 0.005 | 0.006 |
| 11.75 | 0.001 | 0.005 | 0.005 | 0.005 | 0.005 | 0.006 |
| 12.25 | 0.006 | 0.005 | 0.004 | 0.004 | 0.005 | 0.006 |
| 12.75 | 0.006 | 0.003 | 0.003 | 0.004 | 0.005 | 0.007 |
| 13.25 | 0.001 | 0.003 | 0.004 | 0.006 | 0.007 | 0.008 |
| 13.75 | 0.002 | 0.004 | 0.006 | 0.007 | 0.008 | 0.009 |
| 14.25 | 0.002 | 0.007 | 0.009 | 0.009 | 0.010 | 0.009 |
| 14.75 | 0.006 | 0.012 | 0.011 | 0.011 | 0.011 | 0.010 |
| 15.25 | 0.012 | 0.014 | 0.013 | 0.013 | 0.012 | 0.010 |
| 15.75 | 0.016 | 0.017 | 0.015 | 0.014 | 0.012 | 0.010 |
| 16.25 | 0.022 | 0.020 | 0.015 | 0.013 | 0.011 | 0.010 |
| 16.75 | 0.024 | 0.016 | 0.013 | 0.011 | 0.010 | 0.010 |
| 17.25 | 0.013 | 0.011 | 0.009 | 0.009 | 0.010 | 0.011 |
| 17.75 | 0.012 | 0.007 | 0.007 | 0.009 | 0.009 | 0.010 |
| 18.25 | 0.005 | 0.005 | 0.008 | 0.010 | 0.010 | 0.009 |
| 18.75 | 0.002 | 0.007 | 0.011 | 0.011 | 0.010 | 0.008 |
| 19.25 | 0.006 | 0.012 | 0.014 | 0.011 | 0.009 | 0.006 |
| 19.75 | 0.010 | 0.017 | 0.015 | 0.009 | 0.006 | 0.004 |
| 20.25 | 0.021 | 0.016 | 0.008 | 0.005 | 0.003 | 0.003 |
| 20.75 | 0.017 | 0.006 | 0.003 | 0.002 | 0.002 | 0.002 |
| 21.25 | 0.005 | 0.001 | 0.002 | 0.001 | 0.001 | 0.001 |
| 21.75 | 0.000 | 0.001 | 0.001 | 0.001 | 0.001 | 0.001 |
| 22.25 | 0.000 | 0.000 | 0.001 | 0.001 | 0.001 | 0.001 |
| 22.75 | 0.000 | 0.000 | 0.001 | 0.001 | 0.001 | 0.001 |
| 23.25 | 0.000 | 0.000 | 0.000 | 0.000 | 0.000 | 0.001 |
| 23.75 | 0.000 | 0.000 | 0.000 | 0.000 | 0.000 | 0.001 |

The spectrum of Sr in 1/THz, smoothed by a Gaussian of σ = 0.30 THz, up to 23.8 THz and without the empty rows:

| THz | Harmonic | 300 K | 500 K | 700 K | 900 K | 1100 K |
| --- | --- | --- | --- | --- | --- | --- |
| 0.25 | 0.020 | 0.009 | 0.007 | 0.008 | 0.009 | 0.012 |
| 0.75 | 0.061 | 0.068 | 0.061 | 0.060 | 0.057 | 0.062 |
| 1.25 | 0.153 | 0.168 | 0.152 | 0.140 | 0.132 | 0.149 |
| 1.75 | 0.162 | 0.167 | 0.175 | 0.170 | 0.171 | 0.194 |
| 2.25 | 0.150 | 0.159 | 0.162 | 0.163 | 0.182 | 0.201 |
| 2.75 | 0.138 | 0.166 | 0.187 | 0.207 | 0.222 | 0.237 |
| 3.25 | 0.202 | 0.228 | 0.250 | 0.272 | 0.269 | 0.256 |
| 3.75 | 0.255 | 0.250 | 0.252 | 0.264 | 0.258 | 0.230 |
| 4.25 | 0.200 | 0.194 | 0.190 | 0.186 | 0.184 | 0.167 |
| 4.75 | 0.160 | 0.147 | 0.140 | 0.123 | 0.122 | 0.115 |
| 5.25 | 0.127 | 0.100 | 0.091 | 0.088 | 0.090 | 0.088 |
| 5.75 | 0.067 | 0.065 | 0.068 | 0.079 | 0.080 | 0.076 |
| 6.25 | 0.063 | 0.078 | 0.080 | 0.077 | 0.070 | 0.062 |
| 6.75 | 0.085 | 0.079 | 0.071 | 0.054 | 0.046 | 0.042 |
| 7.25 | 0.074 | 0.047 | 0.036 | 0.028 | 0.026 | 0.025 |
| 7.75 | 0.028 | 0.016 | 0.016 | 0.015 | 0.015 | 0.016 |
| 8.25 | 0.002 | 0.009 | 0.011 | 0.011 | 0.011 | 0.013 |
| 8.75 | 0.006 | 0.009 | 0.009 | 0.009 | 0.010 | 0.010 |
| 9.25 | 0.011 | 0.008 | 0.008 | 0.009 | 0.009 | 0.008 |
| 9.75 | 0.005 | 0.007 | 0.007 | 0.007 | 0.007 | 0.006 |
| 10.25 | 0.004 | 0.006 | 0.005 | 0.005 | 0.005 | 0.005 |
| 10.75 | 0.006 | 0.004 | 0.004 | 0.004 | 0.004 | 0.004 |
| 11.25 | 0.002 | 0.003 | 0.003 | 0.003 | 0.003 | 0.003 |
| 11.75 | 0.000 | 0.003 | 0.002 | 0.002 | 0.003 | 0.003 |
| 12.25 | 0.003 | 0.002 | 0.002 | 0.002 | 0.002 | 0.002 |
| 12.75 | 0.002 | 0.001 | 0.002 | 0.002 | 0.002 | 0.002 |
| 13.25 | 0.000 | 0.001 | 0.001 | 0.001 | 0.001 | 0.002 |
| 13.75 | 0.001 | 0.001 | 0.001 | 0.001 | 0.001 | 0.001 |
| 14.25 | 0.001 | 0.001 | 0.001 | 0.001 | 0.001 | 0.001 |
| 14.75 | 0.000 | 0.001 | 0.001 | 0.001 | 0.001 | 0.001 |
| 15.25 | 0.001 | 0.001 | 0.001 | 0.001 | 0.001 | 0.001 |
| 15.75 | 0.001 | 0.001 | 0.001 | 0.001 | 0.001 | 0.001 |
| 16.25 | 0.000 | 0.001 | 0.001 | 0.001 | 0.001 | 0.001 |
| 16.75 | 0.000 | 0.000 | 0.001 | 0.001 | 0.001 | 0.001 |
| 17.25 | 0.000 | 0.000 | 0.000 | 0.000 | 0.000 | 0.001 |

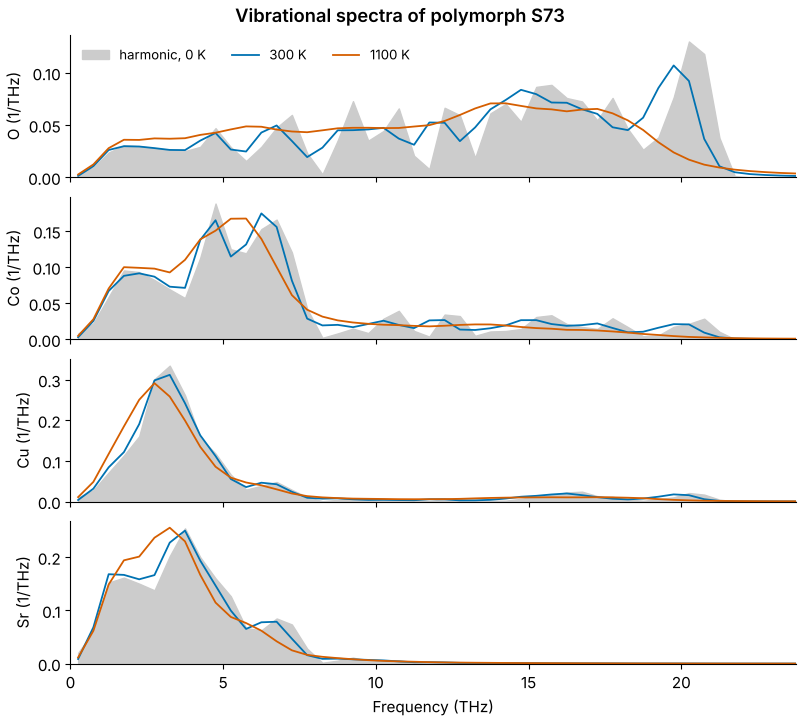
Each element's vibrational spectrum in polymorph S73, from its velocities at 300 and 1100 K, over the harmonic spectrum of the same box at 0 K (grey). Each curve has an area of 1.

Each element's mean frequency is the first moment of its spectrum before smoothing, from 0.2 THz to a quarter above the highest harmonic mode. Broad tails count in it, so it can rise while the peaks fall. The table has it in THz, with the error from the scatter between parts of the run, and its change from the harmonic one.

| Element | Harmonic | 300 K | 500 K | 700 K | 900 K | 1100 K |
| --- | --- | --- | --- | --- | --- | --- |
| O | 13.17 | 12.90 ± 0.10 (−2.0%) | 12.48 ± 0.03 (−5.3%) | 12.20 ± 0.05 (−7.4%) | 11.90 ± 0.10 (−9.6%) | 11.56 ± 0.09 (−12.2%) |
| Co | 7.15 | 7.04 ± 0.15 (−1.5%) | 6.86 ± 0.04 (−4.0%) | 6.72 ± 0.05 (−6.0%) | 6.57 ± 0.07 (−8.1%) | 6.29 ± 0.14 (−11.9%) |
| Cu | 4.86 | 4.82 ± 0.06 (−0.8%) | 4.69 ± 0.06 (−3.5%) | 4.54 ± 0.03 (−6.5%) | 4.47 ± 0.04 (−8.0%) | 4.37 ± 0.06 (−10.1%) |
| Sr | 3.86 | 3.79 ± 0.05 (−1.8%) | 3.77 ± 0.05 (−2.4%) | 3.74 ± 0.02 (−3.1%) | 3.71 ± 0.02 (−3.9%) | 3.62 ± 0.03 (−6.3%) |

## Ion migration in SrCoCu3O4, polymorph S73

Barriers to a vacancy's hops by the climbing-image nudged elastic band, and its diffusion by molecular dynamics, in a learned interatomic potential that is given the cell's charge. It asks whether any ion moves easily enough to conduct. Only single vacancies are followed. Interstitials, the cost of making a vacancy, its trapping by dopants, grain boundaries and electronic conduction are left out, and the nuclei are classical. Runs with vacancies were made only for O, which needn't be the most mobile ion. One hop of O was checked in DFT.

### The cell

The hops below are between the numbered atoms of the cell as the potential relaxed it.

Relaxed again in the learned potential, the cell has 18 atoms, with a = 6.256, b = 6.479 and c = 6.479 Å, α = 89.2°, β = 90.3° and γ = 90.3°. Its volume is 14.587 Å³ per atom, 5.0% more than in r²SCAN+rVV10. This is the smallest cell with its shortest edges, and all directions below refer to it.

(This table is printed above, under “Molecular dynamics of SrCoCu3O4, polymorph S73”.)

### Hops of a Cu vacancy

Taking out one Cu ion leaves a cell of charge -1, by the nominal charges, and that was given to the potential. The box was 2×2×2 cells, with 144 sites and a width of 12.5 Å. All energies are differences at one charge. In Cc the cell's 6 Cu sites are of 3 kinds, with 42 distinct hops of up to 6.5 Å. The shortest, and any others needed to join the sites, were calculated, 10 in all. A longer hop, or a way through another element's sites, can be easier, so the barriers below are upper bounds in that respect.

For each hop both ends were relaxed, and a band of seven images between them was relaxed with its highest image climbing to the saddle, until no nudged force was over 0.03 eV/Å. Each band follows, with the moving ion's fractional coordinates. Energies are measured from the lowest point of all the bands, which is the vacancy's lowest form and can lie between two sites. A band can settle on a ridge or fail to converge, so those that failed, and those within 0.25 eV of the highest crossing, were tried twice more from other starts. The lowest is kept.

Hop 1 takes the ion from the site of atom 14 in cell [0 0 0] to that of atom 12. At the highest image its neighbours are O at 1.90, O at 2.01, O at 2.07, Cu at 2.68, Sr at 2.98, O at 2.99 Å. The tries that converged had saddles at 0.915, 0.917 and 0.919 eV.

| Path (Å) | x | y | z | Energy (eV) |
| --- | --- | --- | --- | --- |
| 0.00 | 0.570 | 0.802 | 0.507 | 0.299 |
| 0.73 | 0.561 | 0.783 | 0.520 | 0.358 |
| 1.45 | 0.545 | 0.724 | 0.546 | 0.676 |
| 2.15 | 0.523 | 0.638 | 0.570 | 0.915 |
| 2.64 | 0.481 | 0.592 | 0.547 | 0.786 |
| 3.13 | 0.435 | 0.551 | 0.522 | 0.377 |
| 3.62 | 0.397 | 0.515 | 0.506 | 0.130 |
| 4.12 | 0.377 | 0.493 | 0.497 | 0.028 |
| 4.63 | 0.369 | 0.479 | 0.490 | 0.012 |

Hop 2 takes the ion from the site of atom 15 in cell [0 0 0] to that of atom 13. At the highest image its neighbours are O at 1.88, O at 1.94, O at 2.33, Cu at 2.83, Cu at 2.87, Co at 3.04 Å.

| Path (Å) | x | y | z | Energy (eV) |
| --- | --- | --- | --- | --- |
| 0.00 | 0.871 | 0.168 | 0.161 | 0.301 |
| 0.64 | 0.874 | 0.188 | 0.165 | 0.383 |
| 1.27 | 0.887 | 0.232 | 0.177 | 0.599 |
| 1.91 | 0.928 | 0.310 | 0.203 | 0.489 |
| 2.55 | 0.962 | 0.343 | 0.244 | 0.436 |
| 3.21 | 0.962 | 0.355 | 0.308 | 0.484 |
| 3.87 | 0.934 | 0.388 | 0.384 | 0.689 |
| 4.64 | 0.887 | 0.459 | 0.444 | 0.435 |
| 5.40 | 0.872 | 0.481 | 0.461 | 0.399 |

Hop 3 takes the ion from the site of atom 16 in cell [0 0 0] to that of atom 12. At the highest image its neighbours are O at 1.89, O at 1.95, O at 2.24, Cu at 2.61, Cu at 2.79, O at 3.00 Å. The tries that converged had saddles at 0.520, 0.519 and 0.521 eV.

| Path (Å) | x | y | z | Energy (eV) |
| --- | --- | --- | --- | --- |
| 0.00 | 0.097 | 0.495 | 0.799 | 0.296 |
| 0.66 | 0.147 | 0.481 | 0.784 | 0.347 |
| 1.33 | 0.233 | 0.492 | 0.763 | 0.382 |
| 2.01 | 0.263 | 0.516 | 0.728 | 0.396 |
| 2.68 | 0.273 | 0.550 | 0.650 | 0.519 |
| 3.24 | 0.295 | 0.535 | 0.585 | 0.470 |
| 3.79 | 0.335 | 0.500 | 0.530 | 0.145 |
| 4.36 | 0.370 | 0.477 | 0.491 | 0.000 |
| 4.95 | 0.376 | 0.469 | 0.482 | 0.010 |

Hop 4 takes the ion from the site of atom 15 in cell [0 0 0] to that of atom 11. At the highest image its neighbours are O at 1.84, Cu at 2.56, Cu at 2.56, O at 2.73, O at 2.76, Cu at 2.78 Å. The tries that converged had saddles at 1.572 and 1.575 eV.

| Path (Å) | x | y | z | Energy (eV) |
| --- | --- | --- | --- | --- |
| 0.00 | 0.883 | 0.166 | 0.168 | 0.399 |
| 0.76 | 0.838 | 0.157 | 0.194 | 0.461 |
| 1.51 | 0.766 | 0.147 | 0.272 | 1.080 |
| 2.24 | 0.673 | 0.163 | 0.329 | 1.572 |
| 2.99 | 0.580 | 0.179 | 0.341 | 1.137 |
| 3.74 | 0.513 | 0.176 | 0.326 | 0.929 |
| 4.52 | 0.435 | 0.158 | 0.298 | 0.881 |
| 5.31 | 0.384 | 0.156 | 0.206 | 0.527 |
| 6.09 | 0.348 | 0.167 | 0.165 | 0.398 |

Hop 5 takes the ion from the site of atom 13 in cell [0 0 0] to that of atom 12. At the highest image its neighbours are O at 1.96, O at 1.97, O at 2.37, Cu at 2.43, Co at 2.65, O at 2.87 Å. The tries that converged had saddles at 1.117, 1.117 and 1.117 eV.

| Path (Å) | x | y | z | Energy (eV) |
| --- | --- | --- | --- | --- |
| 0.00 | 0.871 | 0.482 | 0.462 | 0.297 |
| 0.75 | 0.849 | 0.486 | 0.453 | 0.344 |
| 1.49 | 0.761 | 0.478 | 0.437 | 0.835 |
| 2.21 | 0.658 | 0.461 | 0.441 | 1.091 |
| 2.93 | 0.592 | 0.441 | 0.475 | 1.117 |
| 3.56 | 0.502 | 0.431 | 0.483 | 1.044 |
| 4.19 | 0.418 | 0.447 | 0.486 | 0.528 |
| 4.81 | 0.376 | 0.457 | 0.490 | 0.333 |
| 5.42 | 0.368 | 0.460 | 0.488 | 0.297 |

Hop 6 takes the ion from the site of atom 14 in cell [0 −1 0] to that of atom 11. At the highest image its neighbours are O at 1.89, O at 1.97, O at 2.38, Co at 2.66, Cu at 2.99, Sr at 3.03 Å. The tries that converged had saddles at 0.981, 0.980 and 0.979 eV.

| Path (Å) | x | y | z | Energy (eV) |
| --- | --- | --- | --- | --- |
| 0.00 | 0.575 | -0.190 | 0.504 | 0.399 |
| 0.71 | 0.581 | -0.182 | 0.500 | 0.405 |
| 1.41 | 0.567 | -0.138 | 0.491 | 0.648 |
| 2.10 | 0.520 | -0.062 | 0.454 | 0.979 |
| 2.93 | 0.494 | -0.005 | 0.375 | 0.910 |
| 3.76 | 0.484 | 0.030 | 0.274 | 0.616 |
| 4.58 | 0.403 | 0.100 | 0.229 | 0.498 |
| 5.40 | 0.366 | 0.151 | 0.174 | 0.094 |
| 6.21 | 0.358 | 0.169 | 0.157 | 0.014 |

Hop 8 takes the ion from the site of atom 13 in cell [0 0 0] to that of atom 11. At the highest image its neighbours are O at 1.96, O at 2.15, O at 2.19, Cu at 2.45, Cu at 2.47, Co at 2.63 Å. The tries that converged had saddles at 1.426 and 1.425 eV.

| Path (Å) | x | y | z | Energy (eV) |
| --- | --- | --- | --- | --- |
| 0.00 | 0.872 | 0.479 | 0.460 | 0.398 |
| 0.81 | 0.853 | 0.473 | 0.446 | 0.453 |
| 1.62 | 0.787 | 0.418 | 0.399 | 0.905 |
| 2.41 | 0.725 | 0.328 | 0.379 | 1.144 |
| 3.20 | 0.652 | 0.262 | 0.384 | 1.425 |
| 4.13 | 0.551 | 0.208 | 0.338 | 0.959 |
| 5.05 | 0.478 | 0.176 | 0.306 | 0.779 |
| 5.98 | 0.401 | 0.167 | 0.202 | 0.421 |
| 6.91 | 0.372 | 0.168 | 0.167 | 0.299 |

Hop 10 takes the ion from the site of atom 15 in cell [0 0 0] to that of atom 12. At the highest image its neighbours are O at 1.96, O at 1.96, O at 2.48, Cu at 2.59, Cu at 2.62, Co at 2.72 Å. The tries that converged had saddles at 1.441 and 1.682 eV.

| Path (Å) | x | y | z | Energy (eV) |
| --- | --- | --- | --- | --- |
| 0.00 | 0.870 | 0.168 | 0.165 | 0.302 |
| 1.13 | 0.834 | 0.171 | 0.176 | 0.426 |
| 2.27 | 0.786 | 0.171 | 0.217 | 0.896 |
| 3.41 | 0.671 | 0.181 | 0.328 | 1.441 |
| 4.29 | 0.581 | 0.232 | 0.347 | 1.172 |
| 5.18 | 0.535 | 0.286 | 0.367 | 1.058 |
| 6.08 | 0.476 | 0.390 | 0.394 | 0.975 |
| 6.98 | 0.400 | 0.450 | 0.460 | 0.477 |
| 7.86 | 0.372 | 0.462 | 0.480 | 0.398 |

A hop's forward barrier is its saddle less its start, and its backward one the saddle less its end. The last column is the furthest that any other atom ends from where it began, which is large when the hop rearranges its surroundings.

| Hop | Length (Å) | Start (eV) | Saddle (eV) | End (eV) | Forward (eV) | Back (eV) | Steps | Others move (Å) |
| --- | --- | --- | --- | --- | --- | --- | --- | --- |
| 1 | 2.58 | 0.299 | 0.915 | 0.012 | 0.615 | 0.903 | 197 | 0.40 |
| 2 | 2.80 | 0.301 | 0.689 | 0.399 | 0.388 | 0.291 | 95 | 0.39 |
| 3 | 2.87 | 0.296 | 0.519 | 0.010 | 0.222 | 0.508 | 99 | 0.40 |
| 4 | 3.13 | 0.399 | 1.572 | 0.398 | 1.173 | 1.174 | 114 | 0.30 |
| 5 | 3.13 | 0.297 | 1.117 | 0.297 | 0.820 | 0.820 | 115 | 0.55 |
| 6 | 3.37 | 0.399 | 0.979 | 0.014 | 0.580 | 0.965 | 297 | 0.35 |
| 7 | 3.67 | did not converge |  |  |  |  |  |  |
| 8 | 4.19 | 0.398 | 1.425 | 0.299 | 1.027 | 1.126 | 106 | 0.39 |
| 9 | 4.21 | did not converge |  |  |  |  |  |  |
| 10 | 4.21 | 0.302 | 1.441 | 0.398 | 1.139 | 1.043 | 196 | 0.39 |

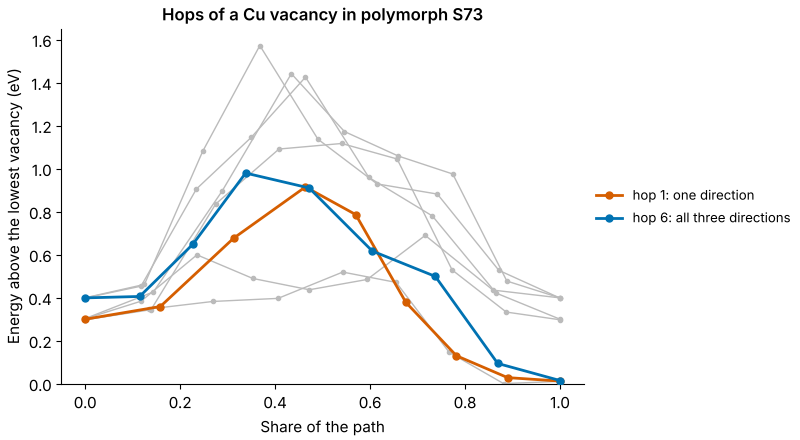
The energy along 8 hops of a Cu vacancy in polymorph S73, with a point for each image of the band. The coloured ones are those that first open a way across the crystal.

The ends also give a vacancy's energy on each kind of site. Where the lowest and highest differ, the vacancy can relax in more than one way.

| Atoms | Lowest end (eV) | Highest end (eV) |
| --- | --- | --- |
| 14 and 16 | 0.010 | 0.014 |
| 12 and 13 | 0.296 | 0.302 |
| 11 and 15 | 0.398 | 0.399 |

An easy hop may only rattle a vacancy between two sites. So the hops and their copies under the symmetry were added in order of their saddles, until they joined a site to its own image in another cell. That saddle, measured from the lowest vacancy, is the barrier to crossing the crystal.

| Crosses | Barrier (eV) | Set by hop |
| --- | --- | --- |
| along [1 0 0] | 0.915 | 1 |
| in all three directions | 0.979 | 6 |

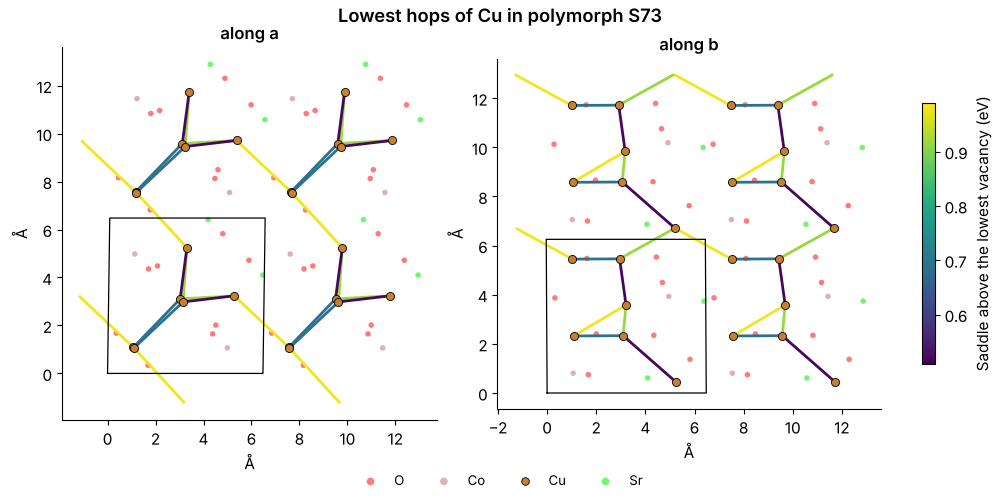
The Cu sites of polymorph S73 (outlined) and the hops between them whose saddles lie at most 0.98 eV above the lowest vacancy, drawn as straight lines and coloured by that height. They cross the crystal in all three directions. The black outline is the smallest cell (a, b, c = 6.26, 6.48, 6.48 Å; α, β, γ = 89°, 90°, 90°), whose axes needn't be the conventional cell's. Hops that overlap in projection may lie at different depths.

A vacancy's strain and charge reach its images, so the limiting hops were found again in 3×3×3 cells (486 sites, 18.8 Å wide). The largest of the changes in a hop's forward barrier, its backward barrier and its saddle's height above the band's lowest point is taken as the error, or 0.01 eV if it's less.

| Hop | The band's energies in the larger box (eV) | Forward and back there (eV) | In the first box (eV) |
| --- | --- | --- | --- |
| 1 | 0.000, 0.045, 0.329, 0.575, 0.459, 0.041, -0.180, -0.266, -0.280 | 0.575, 0.855 | 0.615, 0.903 |
| 6 | 0.000, 0.039, 0.362, 0.609, 0.510, 0.175, 0.082, -0.315, -0.391 | 0.609, 1.000 | 0.580, 0.965 |

A Cu vacancy crosses the crystal along [1 0 0] over 0.91 ± 0.05 eV and in all three directions over 0.98 ± 0.04 eV. The error is the change in the limiting hop's own barrier in a larger box,
  though a way in more directions may need an earlier row's hop too, and share its error. It leaves out any change in that hop's height above the lowest vacancy, and the potential's own error. Of the 10 bands, 2 did not converge and are left out, so an easier way may exist.

With no vacancies put in, no diffusion of Cu through the framework was resolved in 40 ps at up to 1100 K.

### Hops of an O vacancy

Taking out one O ion leaves a cell of charge +2, by the nominal charges, and that was given to the potential. The box was 2×2×2 cells, with 144 sites and a width of 12.5 Å. All energies are differences at one charge. In Cc the cell's 8 O sites are of 4 kinds, with 79 distinct hops of up to 6.5 Å. The shortest, and any others needed to join the sites, were calculated, 22 in all. A longer hop, or a way through another element's sites, can be easier, so the barriers below are upper bounds in that respect.

For each hop both ends were relaxed, and a band of seven images between them was relaxed with its highest image climbing to the saddle, until no nudged force was over 0.03 eV/Å. Each band follows, with the moving ion's fractional coordinates. Energies are measured from the lowest point of all the bands, which is the vacancy's lowest form and can lie between two sites. A band can settle on a ridge or fail to converge, so those that failed, and those within 0.25 eV of the highest crossing, were tried twice more from other starts. The lowest is kept.

Hop 1 takes the ion from the site of atom 8 in cell [0 0 1] to that of atom 4. At the highest image its neighbours are Co at 1.78, Cu at 1.85, Sr at 2.37, Cu at 2.69, O at 3.27, O at 3.27 Å. The tries that converged had saddles at 0.926, 0.927 and 0.926 eV.

| Path (Å) | x | y | z | Energy (eV) |
| --- | --- | --- | --- | --- |
| 0.00 | 0.428 | 0.687 | 1.291 | 0.007 |
| 1.07 | 0.424 | 0.682 | 1.263 | 0.142 |
| 2.13 | 0.377 | 0.631 | 1.207 | 0.674 |
| 3.19 | 0.323 | 0.568 | 1.131 | 0.564 |
| 4.26 | 0.298 | 0.564 | 1.128 | 0.605 |
| 5.33 | 0.281 | 0.564 | 1.111 | 0.463 |
| 6.38 | 0.267 | 0.624 | 1.016 | 0.926 |
| 6.97 | 0.252 | 0.677 | 0.961 | 0.755 |
| 7.55 | 0.240 | 0.709 | 0.921 | 0.655 |

Hop 2 takes the ion from the site of atom 5 in cell [−1 −1 0] to that of atom 1. At the highest image its neighbours are Co at 1.78, Cu at 1.88, Cu at 2.50, Sr at 2.63, Cu at 2.73, Sr at 2.86 Å. The tries that converged had saddles at 1.375 and 1.372 eV.

| Path (Å) | x | y | z | Energy (eV) |
| --- | --- | --- | --- | --- |
| 0.00 | -0.115 | -0.244 | 0.291 | 1.372 |
| 1.01 | -0.106 | -0.213 | 0.294 | 1.057 |
| 2.04 | -0.102 | -0.212 | 0.301 | 0.227 |
| 3.06 | -0.083 | -0.209 | 0.306 | 0.006 |
| 4.09 | -0.047 | -0.129 | 0.319 | 0.537 |
| 5.13 | 0.021 | -0.034 | 0.304 | 0.824 |
| 6.15 | 0.087 | 0.018 | 0.296 | 0.856 |
| 7.16 | 0.100 | 0.034 | 0.289 | 0.533 |
| 8.18 | 0.109 | 0.052 | 0.292 | 0.331 |

Hop 3 takes the ion from the site of atom 6 in cell [0 0 −1] to that of atom 3. At the highest image its neighbours are Cu at 1.86, Cu at 1.86, Co at 1.92, Sr at 2.59, O at 2.88, Cu at 2.92 Å. The tries that converged had saddles at 1.390, 1.393 and 1.368 eV.

| Path (Å) | x | y | z | Energy (eV) |
| --- | --- | --- | --- | --- |
| 0.00 | 0.872 | 0.317 | -0.276 | 1.368 |
| 1.03 | 0.880 | 0.316 | -0.276 | 1.045 |
| 2.07 | 0.875 | 0.320 | -0.236 | 0.343 |
| 3.10 | 0.844 | 0.349 | -0.209 | 0.110 |
| 4.13 | 0.820 | 0.362 | -0.188 | 0.038 |
| 5.14 | 0.789 | 0.367 | -0.133 | 0.442 |
| 6.14 | 0.733 | 0.336 | -0.047 | 0.994 |
| 7.14 | 0.664 | 0.303 | -0.010 | 0.984 |
| 8.15 | 0.636 | 0.269 | 0.019 | 0.656 |

Hop 4 takes the ion from the site of atom 6 in cell [−1 0 0] to that of atom 2. At the highest image its neighbours are Cu at 1.83, Cu at 1.91, Cu at 1.99, Sr at 2.40, Co at 2.69, O at 3.03 Å. The tries that converged had saddles at 0.894 and 0.895 eV.

| Path (Å) | x | y | z | Energy (eV) |
| --- | --- | --- | --- | --- |
| 0.00 | -0.084 | 0.283 | 0.693 | 0.629 |
| 1.34 | -0.084 | 0.282 | 0.688 | 0.547 |
| 2.68 | -0.066 | 0.286 | 0.672 | 0.412 |
| 4.02 | 0.045 | 0.300 | 0.636 | 0.774 |
| 5.37 | 0.105 | 0.291 | 0.638 | 0.737 |
| 6.71 | 0.211 | 0.268 | 0.636 | 0.894 |
| 8.40 | 0.324 | 0.247 | 0.672 | 0.582 |
| 10.11 | 0.348 | 0.234 | 0.676 | 0.751 |
| 11.83 | 0.340 | 0.233 | 0.682 | 0.656 |

Hop 6 takes the ion from the site of atom 8 in cell [1 0 0] to that of atom 5. At the highest image its neighbours are Co at 1.75, Cu at 1.81, Sr at 2.67, Cu at 2.81, O at 2.83, Cu at 2.88 Å. The tries that converged had saddles at 0.880, 0.967 and 0.964 eV.

| Path (Å) | x | y | z | Energy (eV) |
| --- | --- | --- | --- | --- |
| 0.00 | 1.405 | 0.678 | 0.300 | 0.329 |
| 1.16 | 1.346 | 0.708 | 0.351 | 0.602 |
| 2.32 | 1.229 | 0.698 | 0.393 | 0.815 |
| 3.50 | 1.088 | 0.659 | 0.383 | 0.880 |
| 4.55 | 1.068 | 0.653 | 0.384 | 0.618 |
| 5.61 | 1.085 | 0.659 | 0.373 | 0.488 |
| 6.68 | 1.018 | 0.620 | 0.316 | 0.570 |
| 7.75 | 0.925 | 0.598 | 0.254 | 0.749 |
| 8.82 | 0.846 | 0.666 | 0.258 | 0.654 |

Hop 8 takes the ion from the site of atom 2 in cell [0 0 0] to that of atom 1. At the highest image its neighbours are Cu at 1.83, Cu at 1.83, Sr at 2.38, Cu at 2.56, Co at 2.64, Cu at 2.92 Å. The tries that converged had saddles at 1.421 and 1.422 eV.

| Path (Å) | x | y | z | Energy (eV) |
| --- | --- | --- | --- | --- |
| 0.00 | 0.379 | 0.215 | 0.634 | 1.369 |
| 1.68 | 0.386 | 0.198 | 0.584 | 0.342 |
| 3.36 | 0.388 | 0.192 | 0.562 | 0.700 |
| 5.03 | 0.381 | 0.187 | 0.554 | 0.732 |
| 6.71 | 0.300 | 0.163 | 0.455 | 1.421 |
| 7.54 | 0.230 | 0.162 | 0.381 | 0.779 |
| 8.36 | 0.197 | 0.154 | 0.340 | 0.506 |
| 9.18 | 0.184 | 0.115 | 0.308 | 0.442 |
| 9.99 | 0.164 | 0.101 | 0.278 | 0.325 |

Hop 9 takes the ion from the site of atom 7 in cell [0 0 0] to that of atom 4. At the highest image its neighbours are Co at 1.77, Sr at 2.37, Cu at 2.56, O at 2.63, Sr at 2.78, O at 3.03 Å.

| Path (Å) | x | y | z | Energy (eV) |
| --- | --- | --- | --- | --- |
| 0.00 | 0.717 | 0.897 | 0.730 | 0.005 |
| 1.22 | 0.706 | 0.887 | 0.748 | 0.225 |
| 2.44 | 0.559 | 0.874 | 0.761 | 0.688 |
| 3.68 | 0.549 | 0.873 | 0.794 | 1.020 |
| 4.90 | 0.458 | 0.933 | 0.867 | 0.873 |
| 6.10 | 0.347 | 0.859 | 0.913 | 0.673 |
| 7.30 | 0.279 | 0.729 | 0.889 | 0.378 |
| 8.49 | 0.260 | 0.724 | 0.891 | 0.150 |
| 9.68 | 0.229 | 0.719 | 0.899 | 0.008 |

Hop 10 takes the ion from the site of atom 7 in cell [0 0 0] to that of atom 5. At the highest image its neighbours are Cu at 1.79, Cu at 1.82, Sr at 2.43, O at 2.92, O at 3.15, Cu at 3.27 Å. The tries that converged had saddles at 1.293 and 1.287 eV.

| Path (Å) | x | y | z | Energy (eV) |
| --- | --- | --- | --- | --- |
| 0.00 | 0.711 | 0.908 | 0.716 | 0.328 |
| 1.20 | 0.727 | 0.896 | 0.715 | 0.510 |
| 2.39 | 0.732 | 0.893 | 0.712 | 0.712 |
| 3.59 | 0.742 | 0.872 | 0.696 | 0.796 |
| 4.77 | 0.727 | 0.823 | 0.633 | 1.053 |
| 5.92 | 0.785 | 0.804 | 0.527 | 1.287 |
| 6.86 | 0.826 | 0.785 | 0.419 | 0.892 |
| 7.80 | 0.846 | 0.757 | 0.335 | 0.127 |
| 8.74 | 0.834 | 0.734 | 0.295 | 0.008 |

Hop 12 takes the ion from the site of atom 8 in cell [0 0 0] to that of atom 2. At the highest image its neighbours are Cu at 1.82, Cu at 1.84, Sr at 2.59, Cu at 2.68, O at 2.86, O at 2.90 Å.

| Path (Å) | x | y | z | Energy (eV) |
| --- | --- | --- | --- | --- |
| 0.00 | 0.344 | 0.658 | 0.332 | 0.327 |
| 0.91 | 0.322 | 0.662 | 0.375 | 0.491 |
| 1.82 | 0.310 | 0.662 | 0.458 | 1.089 |
| 2.73 | 0.358 | 0.628 | 0.558 | 1.591 |
| 3.67 | 0.418 | 0.551 | 0.614 | 1.764 |
| 4.93 | 0.474 | 0.434 | 0.650 | 0.972 |
| 6.20 | 0.440 | 0.391 | 0.669 | 0.761 |
| 7.46 | 0.410 | 0.342 | 0.659 | 0.847 |
| 8.71 | 0.389 | 0.309 | 0.644 | 0.661 |

Hop 15 takes the ion from the site of atom 4 in cell [0 −1 0] to that of atom 2. At the highest image its neighbours are Co at 1.80, Cu at 2.00, Sr at 2.42, O at 2.53, O at 2.77, Cu at 2.89 Å.

| Path (Å) | x | y | z | Energy (eV) |
| --- | --- | --- | --- | --- |
| 0.00 | 0.214 | -0.285 | 0.899 | 0.631 |
| 1.47 | 0.241 | -0.264 | 0.889 | 0.797 |
| 2.94 | 0.276 | -0.209 | 0.891 | 1.254 |
| 4.41 | 0.341 | -0.025 | 0.929 | 1.411 |
| 5.88 | 0.358 | 0.102 | 0.831 | 1.671 |
| 6.46 | 0.352 | 0.157 | 0.770 | 1.190 |
| 7.04 | 0.360 | 0.205 | 0.711 | 0.287 |
| 7.62 | 0.367 | 0.230 | 0.683 | 0.055 |
| 8.22 | 0.373 | 0.254 | 0.673 | 0.007 |

Hop 17 takes the ion from the site of atom 7 in cell [−1 −1 0] to that of atom 1. At the highest image its neighbours are Co at 1.84, Cu at 1.84, Sr at 2.49, Sr at 2.50, O at 2.84, O at 3.15 Å. The tries that converged had saddles at 1.369 and 1.371 eV.

| Path (Å) | x | y | z | Energy (eV) |
| --- | --- | --- | --- | --- |
| 0.00 | -0.285 | -0.104 | 0.746 | 1.369 |
| 1.80 | -0.288 | -0.102 | 0.742 | 0.341 |
| 3.61 | -0.306 | -0.092 | 0.723 | 0.039 |
| 5.41 | -0.306 | -0.047 | 0.623 | 0.910 |
| 7.24 | -0.278 | 0.015 | 0.561 | 0.772 |
| 9.08 | -0.198 | 0.028 | 0.506 | 1.188 |
| 10.91 | -0.095 | 0.011 | 0.370 | 0.987 |
| 12.74 | 0.056 | 0.066 | 0.282 | 0.495 |
| 14.57 | 0.111 | 0.075 | 0.248 | 0.008 |

Hop 20 takes the ion from the site of atom 5 in cell [0 −1 0] to that of atom 3. At the highest image its neighbours are Co at 1.88, Cu at 1.90, Cu at 2.40, Sr at 2.45, O at 2.65, Cu at 2.97 Å.

| Path (Å) | x | y | z | Energy (eV) |
| --- | --- | --- | --- | --- |
| 0.00 | 0.873 | -0.328 | 0.253 | 1.371 |
| 0.98 | 0.870 | -0.329 | 0.239 | 1.429 |
| 1.96 | 0.863 | -0.306 | 0.237 | 1.621 |
| 2.94 | 0.845 | -0.253 | 0.234 | 2.140 |
| 3.91 | 0.836 | -0.190 | 0.212 | 2.319 |
| 4.87 | 0.833 | -0.146 | 0.195 | 2.344 |
| 6.42 | 0.715 | -0.012 | 0.151 | 1.910 |
| 7.97 | 0.645 | 0.113 | 0.044 | 0.698 |
| 9.52 | 0.614 | 0.234 | 0.055 | 0.326 |

Hop 22 takes the ion from the site of atom 4 in cell [0 −1 −1] to that of atom 3. At the highest image its neighbours are Co at 1.83, Cu at 1.84, Sr at 2.50, Sr at 2.53, O at 2.86, O at 3.13 Å.

| Path (Å) | x | y | z | Energy (eV) |
| --- | --- | --- | --- | --- |
| 0.00 | 0.222 | -0.270 | -0.106 | 1.373 |
| 1.67 | 0.222 | -0.268 | -0.104 | 0.321 |
| 3.34 | 0.254 | -0.257 | -0.110 | 0.138 |
| 5.00 | 0.301 | -0.163 | -0.088 | 0.710 |
| 6.68 | 0.322 | -0.078 | -0.024 | 1.194 |
| 8.34 | 0.372 | -0.036 | 0.008 | 1.055 |
| 9.99 | 0.536 | 0.038 | 0.048 | 1.022 |
| 11.63 | 0.630 | 0.163 | 0.071 | 0.663 |
| 13.27 | 0.617 | 0.245 | 0.056 | 0.000 |

A hop's forward barrier is its saddle less its start, and its backward one the saddle less its end. The last column is the furthest that any other atom ends from where it began, which is large when the hop rearranges its surroundings.

| Hop | Length (Å) | Start (eV) | Saddle (eV) | End (eV) | Forward (eV) | Back (eV) | Steps | Others move (Å) |
| --- | --- | --- | --- | --- | --- | --- | --- | --- |
| 1 | 2.86 | 0.007 | 0.926 | 0.655 | 0.919 | 0.271 | 89 | 1.39 |
| 2 | 2.89 | 1.372 | 1.372 | 0.331 | 0.000 | 1.042 | 172 | 1.45 |
| 3 | 2.89 | 1.368 | 1.368 | 0.656 | 0.000 | 0.713 | 162 | 0.94 |
| 4 | 3.10 | 0.629 | 0.894 | 0.656 | 0.266 | 0.238 | 320 | 0.88 |
| 5 | 3.18 | did not converge |  |  |  |  |  |  |
| 6 | 3.21 | 0.329 | 0.880 | 0.654 | 0.550 | 0.226 | 138 | 1.26 |
| 7 | 3.23 | did not converge |  |  |  |  |  |  |
| 8 | 3.39 | 1.369 | 1.421 | 0.325 | 0.052 | 1.096 | 144 | 1.11 |
| 9 | 3.49 | 0.005 | 1.020 | 0.008 | 1.015 | 1.012 | 370 | 1.33 |
| 10 | 3.57 | 0.328 | 1.287 | 0.008 | 0.959 | 1.279 | 143 | 1.39 |
| 11 | 3.61 | did not converge |  |  |  |  |  |  |
| 12 | 3.65 | 0.327 | 1.764 | 0.661 | 1.436 | 1.102 | 144 | 1.20 |
| 13 | 3.65 | did not converge |  |  |  |  |  |  |
| 14 | 3.67 | did not converge |  |  |  |  |  |  |
| 15 | 3.82 | 0.631 | 1.671 | 0.007 | 1.040 | 1.664 | 156 | 1.37 |
| 16 | 3.96 | did not converge |  |  |  |  |  |  |
| 17 | 4.06 | 1.369 | 1.369 | 0.008 | 0.000 | 1.361 | 279 | 1.24 |
| 18 | 4.28 | did not converge |  |  |  |  |  |  |
| 19 | 4.31 | did not converge |  |  |  |  |  |  |
| 20 | 4.32 | 1.371 | 2.344 | 0.326 | 0.973 | 2.018 | 246 | 1.26 |
| 21 | 4.36 | did not converge |  |  |  |  |  |  |
| 22 | 4.36 | 1.373 | 1.373 | 0.000 | 0.000 | 1.373 | 290 | 1.38 |

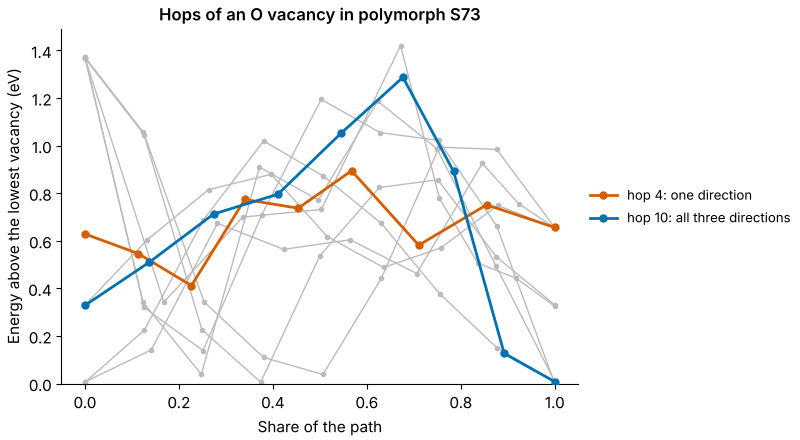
The energy along the ten lowest hops of an O vacancy in polymorph S73, with a point for each image of the band. The coloured ones are those that first open a way across the crystal.

The ends also give a vacancy's energy on each kind of site. Where the lowest and highest differ, the vacancy can relax in more than one way.

| Atoms | Lowest end (eV) | Highest end (eV) |
| --- | --- | --- |
| 4 and 7 | 0.000 | 0.008 |
| 2 and 5 | 0.325 | 0.631 |
| 6 and 8 | 0.654 | 0.661 |
| 1 and 3 | 1.368 | 1.373 |

An easy hop may only rattle a vacancy between two sites. So the hops and their copies under the symmetry were added in order of their saddles, until they joined a site to its own image in another cell. That saddle, measured from the lowest vacancy, is the barrier to crossing the crystal.

| Crosses | Barrier (eV) | Set by hop |
| --- | --- | --- |
| along [1 0 0] | 0.894 | 4 |
| in all three directions | 1.287 | 10 |

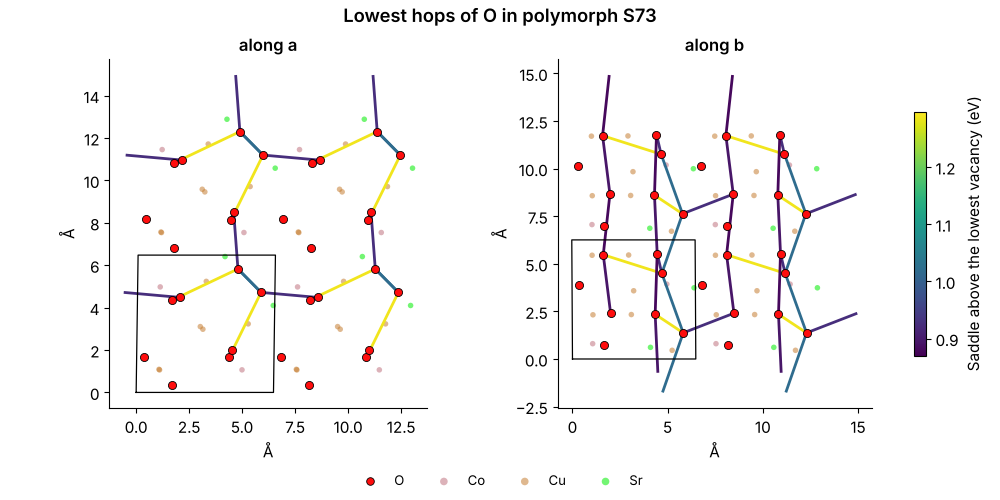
The O sites of polymorph S73 (outlined) and the hops between them whose saddles lie at most 1.29 eV above the lowest vacancy, drawn as straight lines and coloured by that height. They cross the crystal in all three directions. The black outline is the smallest cell (a, b, c = 6.26, 6.48, 6.48 Å; α, β, γ = 89°, 90°, 90°), whose axes needn't be the conventional cell's. Hops that overlap in projection may lie at different depths.

A vacancy's strain and charge reach its images, so the limiting hop was found again in 3×3×3 cells (486 sites, 18.8 Å wide). The largest of the changes in a hop's forward barrier, its backward barrier and its saddle's height above the band's lowest point is taken as the error, or 0.01 eV if it's less.

| Hop | The band's energies in the larger box (eV) | Forward and back there (eV) | In the first box (eV) |
| --- | --- | --- | --- |
| 10 | 0.000, -0.115, -0.029, 0.046, 0.067, 0.649, 0.166, -0.627, -0.689 | 0.649, 1.338 | 0.959, 1.279 |

In hop 10 the difference between the ends, or the band's dip below its start, changes by over 0.1 eV, so the vacancy relaxed differently in the larger box.

An O vacancy crosses the crystal along [1 0 0] over 0.89 eV and in all three directions over 1.29 ± 0.31 eV. The error is the change in the limiting hop's own barrier in a larger box,
  though a way in more directions may need an earlier row's hop too, and share its error. It leaves out any change in that hop's height above the lowest vacancy, and the potential's own error. Of the 22 bands, 9 did not converge and are left out, so an easier way may exist.

With no vacancies put in, no diffusion of O through the framework was resolved in 40 ps at up to 1100 K.

### A check in DFT

Hop 4, which sets a crossing, was found again in 2×2×1 cells (71 atoms, 6.5 Å wide). VASP then gave the energies of its lower end and its saddle in r²SCAN+rVV10+U, at 600 eV on a 2×2×3 mesh, with the same charge and without relaxing again. It had collinear spins with a net moment of 32.0 μB in the small box and U = 4 eV on Co (the lowest U at which r²SCAN+U has half of HSE06's gap). The forces that DFT finds there show how far the geometries are from its own.

| Point | Energy (eV) | Gap (eV) | Largest force (eV/Å) | Root mean square (eV/Å) | On the ion (eV/Å) |
| --- | --- | --- | --- | --- | --- |
| Lower end | -776.8083 | 0.00 | 1.002 | 0.282 | 0.175 |
| Saddle | -776.3758 | 0.00 | 1.322 | 0.319 | 0.133 |

In the potential, that box's band has energies of 0.000, 0.180, 0.341, 0.320, 0.416, 0.561, 0.172, 0.421, 0.182 eV, so its barrier is 0.561 − (0.000) = 0.561 eV. DFT's is -776.3758 − (-776.8083) = 0.432 eV.

For one limiting hop in a box of 71 atoms, r²SCAN+rVV10+U gives 0.43 eV at the potential's geometries, where the potential gives 0.56. The charged cell has no gap in DFT, so the two aren't the same defect and the comparison is doubtful. This is the hop's own barrier, from its lower end, which in the first box was 0.27 eV. The small box changes it so much that this tests only the potential, and not the barrier to crossing.

### Diffusion of O with vacancies

A perfect crystal this small has no vacancies, so 2 of its 96 O ions were taken out, the first at random and the rest far from it, and the cell was given a charge of +4. That stands for a doped sample whose dopants don't trap the vacancies. Each run had the lattice of the perfect crystal at its temperature, settled for 10 ps and was followed for 120 ps. D is a sixth of the slope of the mean squared displacement, between a tenth and four tenths of the run, with an error from resampling the ions. A hop is a move of over 1.8 Å in 2 ps. A run counts if under a tenth of the other atoms ended over 2 Å from where they began, and either D is over three times its error with ten ions beyond 2 Å, or over twice its error with five beyond 6 Å.

| Time (ps) | 790 K (Å²) | 870 K (Å²) | 950 K (Å²) | 1020 K (Å²) | 1100 K (Å²) |
| --- | --- | --- | --- | --- | --- |
| 0.1 | 0.177 | 0.199 | 0.220 | 0.238 | 0.270 |
| 0.2 | 0.269 | 0.301 | 0.336 | 0.363 | 0.416 |
| 0.3 | 0.320 | 0.352 | 0.398 | 0.430 | 0.496 |
| 0.6 | 0.290 | 0.319 | 0.376 | 0.403 | 0.483 |
| 1.1 | 0.279 | 0.311 | 0.369 | 0.392 | 0.488 |
| 2.0 | 0.290 | 0.328 | 0.397 | 0.409 | 0.519 |
| 3.6 | 0.289 | 0.341 | 0.418 | 0.418 | 0.549 |
| 6.6 | 0.299 | 0.345 | 0.446 | 0.429 | 0.585 |
| 12.0 | 0.302 | 0.343 | 0.479 | 0.433 | 0.662 |
| 18.0 | 0.291 | 0.358 | 0.509 | 0.432 | 0.742 |
| 24.0 | 0.306 | 0.352 | 0.531 | 0.440 | 0.843 |
| 30.0 | 0.299 | 0.356 | 0.560 | 0.454 | 0.890 |
| 36.0 | 0.300 | 0.344 | 0.540 | 0.468 | 0.896 |
| 42.0 | 0.310 | 0.348 | 0.592 | 0.435 | 1.004 |
| 48.0 | 0.316 | 0.342 | 0.577 | 0.430 | 1.027 |

| T (K) | Hops | Ions beyond 2 Å | Beyond 6 Å | Other atoms moved (%) | D (cm²/s) |
| --- | --- | --- | --- | --- | --- |
| 790 | 0 | 0 | 0 | 0 | not resolved |
| 870 | 1 | 1 | 0 | 1 | not resolved |
| 950 | 1 | 3 | 0 | 0 | not resolved |
| 1020 | 0 | 2 | 0 | 0 | not resolved |
| 1100 | 5 | 9 | 0 | 0 | not resolved |

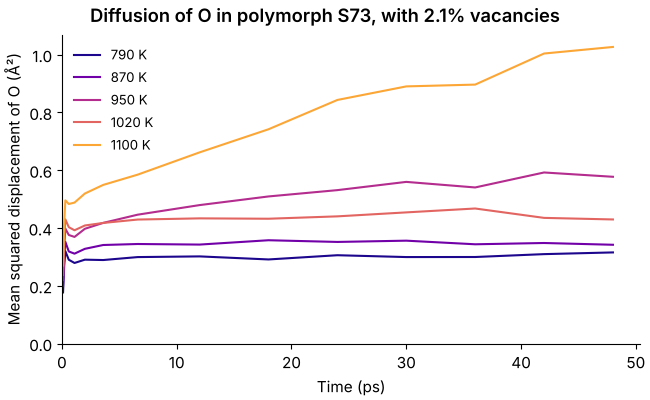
The mean squared displacement of O in polymorph S73 with 2.1% of its sites empty.

With 2 vacancies on 96 O sites (2.1%), no run gave a diffusion coefficient. At 790, 870, 950, 1020 and 1100 K too little motion was seen in 120 ps. The number of vacancies was chosen and not calculated, and an undoped crystal would usually have far fewer and conduct less.

